# Simulated properties of K2Ca2Ge3F18, polymorph S49

The nominal charges in K2Ca2Ge3F18 are K +1, Ca +2, Ge +4 and F -1. A structure search gave the polymorphs and their orderings their names. “The learned potential” is the interatomic potential of that search. Our DFT code, like VASP, is a plane-wave DFT code. These logs supplement a report on the compound, whose other calculations supply the inputs that aren't derived here.

S49, an ordered state, as relaxed in r²SCAN+rVV10 with no U, in fractional coordinates:
P1; a 9.625, b 9.626, c 9.714, α 107.9, β 109.9, γ 110.3
K 0.675 0.530 0.789
K 0.564 0.206 0.354
K 0.189 0.533 0.823
K 0.532 0.686 0.320
Ca 0.790 0.329 0.111
Ca 0.026 0.055 0.505
Ca 0.040 0.001 0.032
Ca 0.371 0.842 0.638
Ge 0.134 0.776 0.222
Ge 0.760 0.124 0.740
Ge 0.377 0.234 0.921
Ge 0.624 0.873 0.071
Ge 0.207 0.341 0.404
Ge 0.886 0.636 0.571
F 0.493 0.874 0.165
F 0.411 0.411 0.081
F 0.777 0.891 0.260
F 0.322 0.053 0.738
F 0.873 0.472 0.626
F 0.338 0.569 0.519
F 0.900 0.806 0.522
F 0.097 0.335 0.522
F 0.862 0.344 0.881
F 0.136 0.905 0.405
F 0.635 0.896 0.621
F 0.319 0.789 0.373
F 0.991 0.596 0.219
F 0.640 0.091 0.852
F 0.254 0.966 0.217
F 0.923 0.115 0.890
F 0.667 0.568 0.517
F 0.360 0.318 0.546
F 0.952 0.773 0.786
F 0.048 0.354 0.254
F 0.199 0.093 0.923
F 0.531 0.649 0.978
F 0.511 0.193 0.066
F 0.730 0.101 0.170
F 0.754 0.881 0.973
F 0.452 0.837 0.883
F 0.285 0.302 0.262
F 0.062 0.109 0.292
F 0.949 0.767 0.077
F 0.152 0.651 0.061
F 0.594 0.135 0.598
F 0.872 0.140 0.624
F 0.106 0.699 0.621
F 0.808 0.487 0.357
F 0.571 0.358 0.926
F 0.239 0.267 0.770
K has 6 or 9 F at 2.45–3.07 Å (uncounted ones from 2.96); Ca has 7 or 8 F at 2.23–2.58 Å; Ge has 6 F at 1.75–1.85 Å.
By those neighbours, the K polyhedra share corners and edges with one another and form sheets; the Ca polyhedra share corners with one another and form isolated groups; no two Ge share an anion. All the bonds between cations and anions together form a three-dimensional network.

A calculation below may use another cell or other axes, or relax the structure again.

## Charges and bonding of K2Ca2Ge3F18 in polymorph S49

It is one ordered structure, in space group C2.

Bader's analysis divides space at the surfaces across which the electron density has no gradient, so that each nucleus has a basin. The basins were found in the density of all electrons, rebuilt from the projector-augmented waves, with the weights of Yu and Trinkle in critic2. The smooth valence density was then added up in them, since a grid can't resolve the cusps at the nuclei.

The cell has 50 atoms, and these vectors in Å, which fix the axes x, y and z and all fractional coordinates: a₁ = (9.7137, -0.0081, -0.0193); a₂ = (-3.4726, 9.0720, 0.0196); a₃ = (-3.2640, -4.4321, 7.8957). The density is that of r²SCAN+rVV10 in VASP at 600 eV, on a 2×2×2 mesh of k-points, and is tabulated on a grid of 144×144×144 points.

```
       N       E                     dE             d eps       ncg     rms          rms(c)
DAV:   1    -0.421616982104E+03   -0.42162E+03   -0.92430E+00  6056   0.225E+01    0.335E+00
DAV:   2    -0.421631983437E+03   -0.15001E-01   -0.99307E-01  6664   0.604E+00    0.373E+00
DAV:   3    -0.421630770287E+03    0.12131E-02   -0.95951E-02  7352   0.163E+00    0.323E+00
DAV:   4    -0.421625921033E+03    0.48493E-02   -0.22915E-02  6696   0.126E+00    0.929E-01
DAV:   5    -0.421625522532E+03    0.39850E-03   -0.18033E-02  7120   0.784E-01    0.509E-01
DAV:   6    -0.421625923240E+03   -0.40071E-03   -0.39439E-03  6696   0.345E-01    0.510E-01
DAV:   7    -0.421625972493E+03   -0.49253E-04   -0.21758E-04  4728   0.217E-01    0.584E-01
DAV:   8    -0.421626058417E+03   -0.85924E-04   -0.21303E-03  5944   0.111E+00    0.396E-01
DAV:   9    -0.421626078871E+03   -0.20454E-04   -0.56901E-04  6440   0.156E-01    0.349E-01
DAV:  10    -0.421626037932E+03    0.40938E-04   -0.15339E-05  2920   0.595E-02    0.334E-01
DAV:  11    -0.421625889679E+03    0.14825E-03   -0.21068E-04  5480   0.290E-01    0.234E-01
DAV:  12    -0.421625898128E+03   -0.84483E-05   -0.60806E-05  3888   0.426E-02
   1 F= -.42162590E+03 E0= -.42162590E+03  d E =-.825177E-39
```

This is critic2's table, with the atoms in order of atomic number. Volumes are in bohr³, each of 0.14818 Å³. The last column has the valence electrons in each basin, and the columns cp, ncp and mult, which label the sites, aren't used. Nor are Pop and Lap, the sums of the whole density and its Laplacian, which the cusps spoil.

```
* Integrated atomic properties
# Integrable properties 1 to 4
# Id   cp   ncp   Name  Z   mult     Volume            Pop             Lap          electrons
  1    1    1      F    9   --   1.04762863E+02  9.80112180E+00 -5.91588010E-01  7.75150448E+00
  2    2    2      F    9   --   1.11062750E+02  9.72328728E+00  6.15951364E-01  7.74383542E+00
  3    3    3      F    9   --   1.01021791E+02  9.74332525E+00  2.87575272E+00  7.76974157E+00
  4    4    4      F    9   --   9.37964273E+01  9.74448678E+00  3.66779368E-01  7.76540742E+00
  5    5    5      F    9   --   1.02595087E+02  9.75879190E+00 -2.56742715E+00  7.75756490E+00
  6    6    6      F    9   --   1.11688210E+02  9.77914047E+00  3.32011873E-01  7.76413284E+00
  7    7    7      F    9   --   1.04925818E+02  9.74821138E+00 -2.28041183E-01  7.76397788E+00
  8    8    8      F    9   --   9.93381884E+01  9.77775700E+00  3.28102897E-03  7.75970475E+00
  9    9    9      F    9   --   1.04011966E+02  9.74021261E+00  1.99344093E+00  7.74995288E+00
  10   10   10     F    9   --   9.38205775E+01  9.73716053E+00  2.18140535E-01  7.76528549E+00
  11   11   11     F    9   --   9.92734378E+01  9.72585979E+00 -1.74381288E-01  7.75962872E+00
  12   12   12     F    9   --   9.42454832E+01  9.76981715E+00  3.17801091E+00  7.76434333E+00
  13   13   13     F    9   --   1.00213613E+02  9.75509211E+00  7.83661099E-01  7.76003350E+00
  14   14   14     F    9   --   7.93308931E+01  9.76385159E+00  3.34352599E-01  7.77527345E+00
  15   15   15     F    9   --   1.00287038E+02  9.73401869E+00  4.66620651E-01  7.76185214E+00
  16   16   16     F    9   --   1.03390817E+02  9.74471827E+00 -6.84632177E-02  7.75892562E+00
  17   17   17     F    9   --   1.02562246E+02  9.72845215E+00  1.06062585E+00  7.75719244E+00
  18   18   18     F    9   --   1.08986487E+02  9.78298756E+00  3.11700757E-02  7.75074856E+00
  19   19   19     F    9   --   1.04126409E+02  9.86143056E+00  1.42590866E+00  7.76677766E+00
  20   20   20     F    9   --   1.03461049E+02  9.73928267E+00 -1.60113111E-01  7.75907553E+00
  21   21   21     F    9   --   1.00118856E+02  9.72648958E+00  1.21100476E+00  7.75995621E+00
  22   22   22     F    9   --   1.04749574E+02  9.71805467E+00  1.16441332E+00  7.75133306E+00
  23   23   23     F    9   --   9.21092134E+01  9.74029288E+00  2.40723708E-01  7.76207867E+00
  24   24   24     F    9   --   9.60469689E+01  9.72554039E+00 -9.00159381E-01  7.76046898E+00
  25   25   25     F    9   --   9.60895718E+01  9.73963523E+00 -9.69561494E-01  7.76019628E+00
  26   26   26     F    9   --   1.01066168E+02  9.75343347E+00  1.17371569E+00  7.76978478E+00
  27   27   27     F    9   --   1.04166810E+02  9.71609102E+00 -1.10227884E+00  7.75000118E+00
  28   28   28     F    9   --   7.93863647E+01  9.82541800E+00  6.44586613E+00  7.77537710E+00
  29   29   29     F    9   --   9.18917871E+01  9.72588346E+00 -7.22628176E-01  7.76189023E+00
  30   30   30     F    9   --   1.10993362E+02  9.82136726E+00 -6.81055762E-01  7.74383288E+00
  31   31   31     F    9   --   1.08930239E+02  9.72786441E+00 -1.99724247E-01  7.75099858E+00
  32   32   32     F    9   --   1.11862806E+02  9.73887089E+00  2.20181245E+00  7.76428964E+00
  33   33   33     F    9   --   1.05094599E+02  9.72940710E+00 -1.00767712E+00  7.76404763E+00
  34   34   34     F    9   --   1.04190984E+02  9.75866422E+00 -3.61352448E-01  7.76692191E+00
  35   35   35     F    9   --   1.00095982E+02  9.74274300E+00 -8.76492947E-01  7.76180912E+00
  36   36   36     F    9   --   9.41481489E+01  9.72831349E+00 -3.88547456E-01  7.76436818E+00
  37   37   37     K    19  --   1.31892498E+02  1.76678612E+01  1.50934416E+00  8.08211645E+00
  38   38   38     K    19  --   1.32112206E+02  1.79315502E+01  3.68256632E+00  8.08202396E+00
  39   39   39     K    19  --   1.33333853E+02  1.76320111E+01 -1.01412176E+00  8.08202790E+00
  40   40   40     K    19  --   1.33292121E+02  1.78692792E+01 -2.82099936E+00  8.08198570E+00
  41   41   41     Ca   20  --   7.75948782E+01  1.79783101E+01 -1.04106245E+00  8.27725808E+00
  42   42   42     Ca   20  --   8.09186727E+01  1.97808635E+01 -9.85773850E+00  8.26675076E+00
  43   43   43     Ca   20  --   7.76281288E+01  1.82859021E+01 -3.33754853E+00  8.27714401E+00
  44   44   44     Ca   20  --   8.08921291E+01  1.77759287E+01 -4.18770760E+00  8.26670608E+00
  45   45   45     Ge   32  --   3.66404956E+01  2.81790899E+01  8.78903331E-03  1.11914450E+01
  46   46   46     Ge   32  --   3.72219832E+01  2.79303779E+01  1.73951472E-01  1.12100073E+01
  47   47   47     Ge   32  --   3.66326780E+01  2.79160733E+01 -7.42308022E-02  1.11911912E+01
  48   48   48     Ge   32  --   3.71999012E+01  2.81060488E+01  8.07610413E-01  1.12058603E+01
  49   49   49     Ge   32  --   3.72182385E+01  2.90927359E+01  1.66405390E+00  1.12099031E+01
  50   50   50     Ge   32  --   3.73044743E+01  2.79426765E+01 -6.36658201E-01  1.12032645E+01
------------------------------------------------------------------------------------------------
  Sum                            4.69372484E+03  6.65165783E+02  7.34301508E-12  4.11999997E+02
```

critic2 took 14.4 s, reading the grids included, with 16 threads (Intel(R) Xeon(R) Processor).

The basins hold 412.000 of the cell's 412 valence electrons, and fill 695.54 of its 695.54 Å³. An atom's charge is the valence count that the calculation gives it, less the electrons N in its basin. Its radius is that of a sphere of the basin's volume.

| Site | Atoms | Fractional position | Valence | N | Charge (e) | Volume (Å³) | Radius (Å) |
| --- | --- | --- | --- | --- | --- | --- | --- |
| K1 | 1 | 0.259 0.470 0.145 | 9 | 8.082 | +0.918 | 19.54 | 1.67 |
| K2 | 1 | 0.148 0.794 0.358 | 9 | 8.082 | +0.918 | 19.58 | 1.67 |
| K3 | 1 | 0.290 0.467 0.656 | 9 | 8.082 | +0.918 | 19.76 | 1.68 |
| K4 | 1 | 0.634 0.314 0.846 | 9 | 8.082 | +0.918 | 19.75 | 1.68 |
| Ca1 | 1 | 0.782 0.671 0.461 | 10 | 8.277 | +1.723 | 11.50 | 1.40 |
| Ca2 | 1 | 0.451 0.945 0.972 | 10 | 8.267 | +1.733 | 11.99 | 1.42 |
| Ca3 | 1 | 0.032 0.999 0.040 | 10 | 8.277 | +1.723 | 11.50 | 1.40 |
| Ca4 | 1 | 0.796 0.158 0.529 | 10 | 8.267 | +1.733 | 11.99 | 1.42 |
| Ge1 | 1 | 0.445 0.224 0.358 | 14 | 11.191 | +2.809 | 5.43 | 1.09 |
| Ge2 | 1 | 0.616 0.876 0.636 | 14 | 11.210 | +2.790 | 5.52 | 1.10 |
| Ge3 | 1 | 0.688 0.766 0.143 | 14 | 11.191 | +2.809 | 5.43 | 1.09 |
| Ge4 | 1 | 0.198 0.127 0.751 | 14 | 11.206 | +2.794 | 5.51 | 1.10 |
| Ge5 | 1 | 0.063 0.659 0.865 | 14 | 11.210 | +2.790 | 5.52 | 1.10 |
| Ge6 | 1 | 0.935 0.364 0.250 | 14 | 11.203 | +2.797 | 5.53 | 1.10 |
| F1 | 1 | 0.292 0.126 0.620 | 7 | 7.752 | -0.752 | 15.52 | 1.55 |
| F2 | 1 | 0.670 0.589 0.000 | 7 | 7.744 | -0.744 | 16.46 | 1.58 |
| F3 | 1 | 0.369 0.109 0.887 | 7 | 7.770 | -0.770 | 14.97 | 1.53 |
| F4 | 1 | 0.686 0.947 0.270 | 7 | 7.765 | -0.765 | 13.90 | 1.49 |
| F5 | 1 | 0.154 0.528 0.401 | 7 | 7.758 | -0.758 | 15.20 | 1.54 |
| F6 | 1 | 0.950 0.431 0.769 | 7 | 7.764 | -0.764 | 16.55 | 1.58 |
| F7 | 1 | 0.716 0.194 0.094 | 7 | 7.764 | -0.764 | 15.55 | 1.55 |
| F8 | 1 | 0.187 0.665 0.761 | 7 | 7.760 | -0.760 | 14.72 | 1.52 |
| F9 | 1 | 0.537 0.656 0.517 | 7 | 7.750 | -0.750 | 15.41 | 1.54 |
| F10 | 1 | 0.500 0.095 0.232 | 7 | 7.765 | -0.765 | 13.90 | 1.49 |
| F11 | 1 | 0.725 0.104 0.740 | 7 | 7.760 | -0.760 | 14.71 | 1.52 |
| F12 | 1 | 0.584 0.211 0.530 | 7 | 7.764 | -0.764 | 13.97 | 1.49 |
| F13 | 1 | 0.623 0.404 0.395 | 7 | 7.760 | -0.760 | 14.85 | 1.52 |
| F14 | 1 | 0.761 0.909 0.548 | 7 | 7.775 | -0.775 | 11.76 | 1.41 |
| F15 | 1 | 0.251 0.034 0.288 | 7 | 7.762 | -0.762 | 14.86 | 1.53 |
| F16 | 1 | 0.775 0.885 0.808 | 7 | 7.759 | -0.759 | 15.32 | 1.54 |
| F17 | 1 | 0.949 0.432 0.099 | 7 | 7.757 | -0.757 | 15.20 | 1.54 |
| F18 | 1 | 0.228 0.682 0.042 | 7 | 7.751 | -0.751 | 16.15 | 1.57 |
| F19 | 1 | 0.013 0.227 0.179 | 7 | 7.767 | -0.767 | 15.43 | 1.54 |
| F20 | 1 | 0.899 0.646 0.693 | 7 | 7.759 | -0.759 | 15.33 | 1.54 |
| F21 | 1 | 0.831 0.907 0.106 | 7 | 7.760 | -0.760 | 14.84 | 1.52 |
| F22 | 1 | 0.329 0.351 0.882 | 7 | 7.751 | -0.751 | 15.52 | 1.55 |
| F23 | 1 | 0.873 0.807 0.318 | 7 | 7.762 | -0.762 | 13.65 | 1.48 |
| F24 | 1 | 0.068 0.899 0.629 | 7 | 7.761 | -0.761 | 14.23 | 1.50 |
| F25 | 1 | 0.092 0.119 0.872 | 7 | 7.760 | -0.760 | 14.24 | 1.50 |
| F26 | 1 | 0.045 0.163 0.615 | 7 | 7.770 | -0.770 | 14.98 | 1.53 |
| F27 | 1 | 0.960 0.698 0.984 | 7 | 7.750 | -0.750 | 15.44 | 1.54 |
| F28 | 1 | 0.183 0.891 0.953 | 7 | 7.775 | -0.775 | 11.76 | 1.41 |
| F29 | 1 | 0.310 0.233 0.182 | 7 | 7.762 | -0.762 | 13.62 | 1.48 |
| F30 | 1 | 0.410 0.349 0.501 | 7 | 7.744 | -0.744 | 16.45 | 1.58 |
| F31 | 1 | 0.463 0.865 0.459 | 7 | 7.751 | -0.751 | 16.14 | 1.57 |
| F32 | 1 | 0.484 0.860 0.732 | 7 | 7.764 | -0.764 | 16.58 | 1.58 |
| F33 | 1 | 0.922 0.301 0.407 | 7 | 7.764 | -0.764 | 15.57 | 1.55 |
| F34 | 1 | 0.870 0.513 0.321 | 7 | 7.767 | -0.767 | 15.44 | 1.54 |
| F35 | 1 | 0.568 0.642 0.213 | 7 | 7.762 | -0.762 | 14.83 | 1.52 |
| F36 | 1 | 0.503 0.733 0.971 | 7 | 7.764 | -0.764 | 13.95 | 1.49 |

For an error bar the charges were found again in r²SCAN with lighter settings: 500 eV, a 2×2×2 mesh, a grid of 120×120×120 points and no rVV10.

```
* Integrated atomic properties
# Integrable properties 1 to 4
# Id   cp   ncp   Name  Z   mult     Volume            Pop             Lap          electrons
  1    1    1      F    9   --   1.04421554E+02  9.76180171E+00  8.65379901E+00  7.75174280E+00
  2    2    2      F    9   --   1.10460755E+02  9.67746071E+00 -2.93022839E-01  7.74341717E+00
  3    3    3      F    9   --   1.00782634E+02  9.78803321E+00 -1.06439032E+00  7.76966756E+00
  4    4    4      F    9   --   9.38533227E+01  9.70006515E+00 -1.30723944E+00  7.76514544E+00
  5    5    5      F    9   --   1.02630181E+02  9.70931165E+00 -2.99446433E-01  7.75736505E+00
  6    6    6      F    9   --   1.11673646E+02  9.73908207E+00  4.99296002E-01  7.76403694E+00
  7    7    7      F    9   --   1.04801803E+02  9.76103468E+00  1.00658597E+00  7.76330244E+00
  8    8    8      F    9   --   9.92361511E+01  9.69265686E+00  1.76914493E+00  7.75931076E+00
  9    9    9      F    9   --   1.03840398E+02  9.68170089E+00  1.26439335E+00  7.74939083E+00
  10   10   10     F    9   --   9.39144916E+01  9.71493504E+00  5.71193376E-01  7.76526155E+00
  11   11   11     F    9   --   9.90640517E+01  9.70194064E+00 -6.80664262E-01  7.75879949E+00
  12   12   12     F    9   --   9.40930444E+01  9.70411692E+00 -9.50466364E-03  7.76393738E+00
  13   13   13     F    9   --   1.00077333E+02  9.69061510E+00 -4.30866256E-01  7.75970625E+00
  14   14   14     F    9   --   7.92780208E+01  9.77977687E+00  2.91694166E-01  7.77560704E+00
  15   15   15     F    9   --   1.00670975E+02  9.73266117E+00  9.72391461E-01  7.76189138E+00
  16   16   16     F    9   --   1.03171468E+02  9.96537437E+00 -4.45884761E+00  7.75799897E+00
  17   17   17     F    9   --   1.02498103E+02  1.00501745E+01 -4.76108952E+00  7.75673345E+00
  18   18   18     F    9   --   1.09064756E+02  9.71893190E+00  1.21155244E+00  7.75020552E+00
  19   19   19     F    9   --   1.03994361E+02  9.71123147E+00  1.93086620E+00  7.76689890E+00
  20   20   20     F    9   --   1.03611100E+02  9.70771406E+00 -1.87435232E+00  7.75841558E+00
  21   21   21     F    9   --   1.00075697E+02  9.84040619E+00  1.76923547E+00  7.75959528E+00
  22   22   22     F    9   --   1.04291705E+02  9.69678902E+00  9.91162788E-01  7.75091799E+00
  23   23   23     F    9   --   9.20121552E+01  9.75543506E+00 -1.11243243E+00  7.76156033E+00
  24   24   24     F    9   --   9.58651549E+01  9.69993277E+00  2.88275211E+00  7.76008870E+00
  25   25   25     F    9   --   9.60120373E+01  9.71776468E+00  1.19277173E+00  7.76016963E+00
  26   26   26     F    9   --   1.00561796E+02  9.71790161E+00  4.69197152E-02  7.76984216E+00
  27   27   27     F    9   --   1.04025971E+02  9.74639165E+00  6.60895691E+00  7.74964844E+00
  28   28   28     F    9   --   7.93741415E+01  9.76046972E+00  7.84243132E+00  7.77572479E+00
  29   29   29     F    9   --   9.18825156E+01  9.82195644E+00 -5.89595709E+00  7.76166383E+00
  30   30   30     F    9   --   1.10570716E+02  9.81584776E+00 -9.32972714E-01  7.74311761E+00
  31   31   31     F    9   --   1.09076002E+02  9.72061317E+00 -2.33775504E+00  7.75060416E+00
  32   32   32     F    9   --   1.11870893E+02  9.80350135E+00 -7.54096014E+00  7.76464813E+00
  33   33   33     F    9   --   1.05507131E+02  9.72281699E+00 -3.31834664E+00  7.76355930E+00
  34   34   34     F    9   --   1.04060107E+02  9.73352705E+00  2.62043675E+00  7.76691755E+00
  35   35   35     F    9   --   9.99534358E+01  9.72474986E+00  1.57667691E-01  7.76144716E+00
  36   36   36     F    9   --   9.38340278E+01  9.69696974E+00 -6.50873656E-01  7.76381192E+00
  37   37   37     K    19  --   1.31888362E+02  1.79775252E+01  1.93635219E+00  8.08381446E+00
  38   38   38     K    19  --   1.32239761E+02  1.77156743E+01 -1.60907504E-01  8.08386551E+00
  39   39   39     K    19  --   1.33627056E+02  1.84803295E+01 -2.75644947E+00  8.08318632E+00
  40   40   40     K    19  --   1.33484517E+02  1.73844460E+01 -7.86022892E-03  8.08331172E+00
  41   41   41     Ca   20  --   7.77976664E+01  1.74801711E+01  2.93365275E-01  8.27744782E+00
  42   42   42     Ca   20  --   8.11353223E+01  1.74768005E+01  6.73522089E-01  8.26612563E+00
  43   43   43     Ca   20  --   7.78706406E+01  2.05181228E+01 -1.41769836E+01  8.27752573E+00
  44   44   44     Ca   20  --   8.11004837E+01  1.75226038E+01  9.83209833E-01  8.26606263E+00
  45   45   45     Ge   32  --   3.66617459E+01  2.79073977E+01  5.26399189E-02  1.11926603E+01
  46   46   46     Ge   32  --   3.71979849E+01  2.92374954E+01  4.20939291E+00  1.12100549E+01
  47   47   47     Ge   32  --   3.66513604E+01  2.78946292E+01 -1.24393029E-01  1.11926907E+01
  48   48   48     Ge   32  --   3.71884718E+01  2.87048888E+01 -1.58542107E+00  1.12062759E+01
  49   49   49     Ge   32  --   3.72043241E+01  2.79485107E+01 -2.36888839E+00  1.12099067E+01
  50   50   50     Ge   32  --   3.72886220E+01  2.79158047E+01  6.32362457E+00  1.12036812E+01
  51    --   --    ??   --  --   1.98675623E-01  1.98219401E-04  1.36177800E+00  2.00279360E-04
  52    --   --    ??   --  --   2.42437670E-01  2.41410591E-04 -1.93681272E-01  2.43952404E-04
  53    --   --    ??   --  --   1.16104975E-01  1.24484101E-04 -5.75568701E-02  1.25665176E-04
  54    --   --    ??   --  --   2.67801980E-01  1.34677641E-04  2.01756896E-02  1.35127757E-04
  55    --   --    ??   --  --   1.29752967E-01  5.46032609E-05  3.52353713E-02  5.52195995E-05
  56    --   --    ??   --  --   6.01953269E-01  2.13099561E-04  1.62060180E-01  2.12647628E-04
  57    --   --    ??   --  --   6.57492393E-01  2.43463716E-04  6.71387358E-02  2.43956474E-04
  58    --   --    ??   --  --   6.26755022E-02  2.25360641E-05 -8.83364766E-04  2.27311721E-05
------------------------------------------------------------------------------------------------
  Sum                            4.69372484E+03  6.65129324E+02 -1.86193953E-12  4.12000001E+02
```

critic2 took 5.2 s, reading the grids included, with 16 threads (AMD EPYC).

Then they were found with those settings in the hybrid HSE06.

```
       N       E                     dE             d eps       ncg     rms          rms(c)
DAV:   1    -0.348179348115E+03   -0.34818E+03   -0.41936E+00  6208   0.309E+01    0.584E+00
DAV:   2    -0.348288682545E+03   -0.10933E+00   -0.93743E-01  5848   0.428E+00    0.304E+00
DAV:   3    -0.348294021966E+03   -0.53394E-02   -0.47562E-02  6384   0.110E+00    0.220E+00
DAV:   4    -0.348292110423E+03    0.19115E-02   -0.17973E-03  2248   0.402E-01    0.164E+00
DAV:   5    -0.348291040685E+03    0.10697E-02   -0.11700E-03  2152   0.243E-01    0.123E+00
DAV:   6    -0.348290529927E+03    0.51076E-03   -0.11218E-03  2200   0.201E-01    0.916E-01
DAV:   7    -0.348290255131E+03    0.27480E-03   -0.65437E-04  2088   0.176E-01    0.682E-01
DAV:   8    -0.348290130972E+03    0.12416E-03   -0.55348E-04  1944   0.158E-01    0.511E-01
DAV:   9    -0.348290082043E+03    0.48929E-04   -0.45080E-04  1936   0.145E-01    0.378E-01
DAV:  10    -0.348290071449E+03    0.10594E-04   -0.36270E-04  1920   0.130E-01    0.283E-01
DAV:  11    -0.348290077904E+03   -0.64553E-05   -0.29171E-04  1920   0.117E-01    0.210E-01
DAV:  12    -0.348290090768E+03   -0.12864E-04   -0.22953E-04  1920   0.103E-01    0.158E-01
DAV:  13    -0.348290104325E+03   -0.13557E-04   -0.17686E-04  1920   0.921E-02    0.117E-01
DAV:  14    -0.348290116376E+03   -0.12051E-04   -0.13477E-04  1920   0.794E-02
   1 F= -.34829012E+03 E0= -.34829012E+03  d E =-.481239E-19
```

```
* Integrated atomic properties
# Integrable properties 1 to 4
# Id   cp   ncp   Name  Z   mult     Volume            Pop             Lap          electrons
  1    1    1      F    9   --   1.04477915E+02  9.76706881E+00  8.55411742E+00  7.75628585E+00
  2    2    2      F    9   --   1.10518754E+02  9.68249968E+00 -2.92037907E-01  7.74811913E+00
  3    3    3      F    9   --   1.00884328E+02  9.79393960E+00 -8.33560113E-01  7.77548263E+00
  4    4    4      F    9   --   9.38824179E+01  9.70595469E+00 -1.28449523E+00  7.77160728E+00
  5    5    5      F    9   --   1.02625449E+02  9.71429724E+00 -2.18723953E-01  7.76154879E+00
  6    6    6      F    9   --   1.11757979E+02  9.74427906E+00  3.87192244E-01  7.76943790E+00
  7    7    7      F    9   --   1.04907597E+02  9.76651858E+00  1.05406175E+00  7.76919609E+00
  8    8    8      F    9   --   9.93379806E+01  9.69842142E+00  1.95475152E+00  7.76519639E+00
  9    9    9      F    9   --   1.03869825E+02  9.68730293E+00  1.15660440E+00  7.75501191E+00
  10   10   10     F    9   --   9.39504695E+01  9.72091717E+00  4.52263777E-01  7.77176429E+00
  11   11   11     F    9   --   9.91772429E+01  9.70766425E+00 -5.21444138E-01  7.76466469E+00
  12   12   12     F    9   --   9.40724381E+01  9.70955701E+00 -1.48466190E-01  7.76944053E+00
  13   13   13     F    9   --   1.00111649E+02  9.69610168E+00 -3.92470543E-01  7.76564366E+00
  14   14   14     F    9   --   7.93632466E+01  9.78624035E+00  4.93654736E-01  7.78235262E+00
  15   15   15     F    9   --   1.00788078E+02  9.73814694E+00  9.35991911E-01  7.76729925E+00
  16   16   16     F    9   --   1.03310474E+02  9.97083698E+00 -4.41079923E+00  7.76425310E+00
  17   17   17     F    9   --   1.02503551E+02  1.00550532E+01 -4.59997279E+00  7.76092777E+00
  18   18   18     F    9   --   1.09167988E+02  9.72418061E+00  1.05063882E+00  7.75526914E+00
  19   19   19     F    9   --   1.04096005E+02  9.71677485E+00  1.81262609E+00  7.77238274E+00
  20   20   20     F    9   --   1.03776567E+02  9.71330936E+00 -1.85294748E+00  7.76467361E+00
  21   21   21     F    9   --   1.00109386E+02  9.84584091E+00  1.75730553E+00  7.76556411E+00
  22   22   22     F    9   --   1.04344590E+02  9.70210044E+00  1.05141753E+00  7.75549013E+00
  23   23   23     F    9   --   9.20577191E+01  9.76110807E+00 -9.86676207E-01  7.76721809E+00
  24   24   24     F    9   --   9.59776899E+01  9.70558972E+00  2.78345685E+00  7.76579796E+00
  25   25   25     F    9   --   9.61283313E+01  9.72329574E+00  1.38607298E+00  7.76577700E+00
  26   26   26     F    9   --   1.00613919E+02  9.72380241E+00  7.75023221E-02  7.77563057E+00
  27   27   27     F    9   --   1.04048603E+02  9.75200680E+00  6.74796556E+00  7.75529400E+00
  28   28   28     F    9   --   7.94530790E+01  9.76688929E+00  7.19000466E+00  7.78241669E+00
  29   29   29     F    9   --   9.19326079E+01  9.82761239E+00 -5.79074554E+00  7.76732762E+00
  30   30   30     F    9   --   1.10643875E+02  9.82091021E+00 -8.75331914E-01  7.74786959E+00
  31   31   31     F    9   --   1.09178728E+02  9.72583945E+00 -2.09355989E+00  7.75565286E+00
  32   32   32     F    9   --   1.11970988E+02  9.80858759E+00 -7.52762061E+00  7.76997354E+00
  33   33   33     F    9   --   1.05630039E+02  9.72821916E+00 -3.37369228E+00  7.76935463E+00
  34   34   34     F    9   --   1.04175075E+02  9.73909572E+00  2.52134798E+00  7.77241772E+00
  35   35   35     F    9   --   1.00040728E+02  9.73024090E+00  1.77456081E-01  7.76687593E+00
  36   36   36     F    9   --   9.38207638E+01  9.70240498E+00 -6.29655255E-01  7.76936041E+00
  37   37   37     K    19  --   1.32143347E+02  1.79734990E+01  1.97905425E+00  8.07867116E+00
  38   38   38     K    19  --   1.32358409E+02  1.77115281E+01 -2.93019936E-02  8.07857499E+00
  39   39   39     K    19  --   1.33782611E+02  1.84761590E+01 -2.89002133E+00  8.07826767E+00
  40   40   40     K    19  --   1.33629437E+02  1.73801943E+01 -6.03747109E-02  8.07837614E+00
  41   41   41     Ca   20  --   7.75157375E+01  1.74631270E+01  2.43984134E-01  8.26105715E+00
  42   42   42     Ca   20  --   8.08781544E+01  1.74600185E+01  5.71268003E-01  8.25028636E+00
  43   43   43     Ca   20  --   7.75879966E+01  2.05012839E+01 -1.37631106E+01  8.26113280E+00
  44   44   44     Ca   20  --   8.08432063E+01  1.75058367E+01  8.72822569E-01  8.25022896E+00
  45   45   45     Ge   32  --   3.63274766E+01  2.78885504E+01  5.34534399E-02  1.11740291E+01
  46   46   46     Ge   32  --   3.68287187E+01  2.92184724E+01  3.76033709E+00  1.11905133E+01
  47   47   47     Ge   32  --   3.63171280E+01  2.78759515E+01 -1.30894183E-01  1.11740513E+01
  48   48   48     Ge   32  --   3.68354929E+01  2.86856968E+01 -1.72575763E+00  1.11867130E+01
  49   49   49     Ge   32  --   3.68325957E+01  2.79293889E+01 -2.47028186E+00  1.11902410E+01
  50   50   50     Ge   32  --   3.69327625E+01  2.78967463E+01  6.28220956E+00  1.11842457E+01
  51    --   --    ??   --  --   1.99777942E-01  1.80364561E-04  1.45140155E+00  1.81390332E-04
  52    --   --    ??   --  --   1.16021974E-01  1.13654179E-04 -5.97137767E-02  1.14048241E-04
  53    --   --    ??   --  --   1.33137207E-01  1.19795647E-04 -1.20622784E-01  1.20505369E-04
  54    --   --    ??   --  --   2.69429168E-01  1.21392426E-04  3.66704458E-02  1.22401510E-04
  55    --   --    ??   --  --   6.18177186E-01  1.96244061E-04  1.84309338E-01  1.98362570E-04
  56    --   --    ??   --  --   1.34933451E-01  4.96322120E-05  3.88083833E-02  5.03089886E-05
  57    --   --    ??   --  --   6.68317466E-01  2.23699616E-04  6.37640489E-02  2.25801779E-04
  58    --   --    ??   --  --   6.58987539E-02  2.05367876E-05 -2.36833280E-04  2.08560392E-05
------------------------------------------------------------------------------------------------
  Sum                            4.69372484E+03  6.65130086E+02 -2.58968780E-12  4.12000001E+02
```

The error bar is the root of the sum of the squares of the two changes in each element's mean. It covers the settings and the choice between these two functionals, and not the choice of how to divide space. The runs have the same k-points, so it doesn't cover those either.

| Element | First run (e) | Lighter settings (e) | HSE06 (e) | ± |
| --- | --- | --- | --- | --- |
| K | +0.918 | +0.916 | +0.921 | 0.005 |
| Ca | +1.728 | +1.728 | +1.744 | 0.016 |
| Ge | +2.798 | +2.797 | +2.817 | 0.019 |
| F | -0.760 | -0.760 | -0.766 | 0.006 |

Hirshfeld's rule divides space otherwise. It shares the density at each point among the atoms in proportion to their free, neutral densities, and usually gives smaller charges. Here it was applied to the smooth valence density of the first run.

```
* Integrated atomic properties
# Integrable properties 1 to 4
# Id   cp   ncp   Name  Z   mult     Volume            Pop             Lap          electrons
  1    1    1      F    9   --   6.93274354E+01  9.26548212E+00 -2.05917413E+00  7.22640144E+00
  2    2    2      F    9   --   7.03129880E+01  9.19296297E+00 -2.01267797E+00  7.22521341E+00
  3    3    3      F    9   --   6.34064065E+01  9.16512911E+00 -2.31045229E+00  7.20032951E+00
  4    4    4      F    9   --   6.03259490E+01  9.15387605E+00 -2.37187622E+00  7.18410998E+00
  5    5    5      F    9   --   6.92344233E+01  9.22144190E+00 -2.07511637E+00  7.23027430E+00
  6    6    6      F    9   --   6.70615642E+01  9.18523318E+00 -2.34090595E+00  7.18020759E+00
  7    7    7      F    9   --   6.54286318E+01  9.16697532E+00 -2.30110182E+00  7.19214092E+00
  8    8    8      F    9   --   6.47875809E+01  9.20878330E+00 -2.24828708E+00  7.20038630E+00
  9    9    9      F    9   --   6.74425095E+01  9.16924773E+00 -2.21264750E+00  7.18944895E+00
  10   10   10     F    9   --   6.03485333E+01  9.14679202E+00 -2.36617918E+00  7.18421294E+00
  11   11   11     F    9   --   6.47899660E+01  9.15692182E+00 -2.23692295E+00  7.20031630E+00
  12   12   12     F    9   --   6.22490777E+01  9.19483583E+00 -2.29722945E+00  7.19883842E+00
  13   13   13     F    9   --   6.29265397E+01  9.18010213E+00 -2.27826294E+00  7.19534934E+00
  14   14   14     F    9   --   5.48827873E+01  9.16075041E+00 -2.46247157E+00  7.18043714E+00
  15   15   15     F    9   --   6.42423123E+01  9.16217107E+00 -2.25761157E+00  7.19954644E+00
  16   16   16     F    9   --   6.39002439E+01  9.16289430E+00 -2.31038454E+00  7.18723502E+00
  17   17   17     F    9   --   6.92285273E+01  9.19115036E+00 -2.06819839E+00  7.22996535E+00
  18   18   18     F    9   --   7.01995688E+01  9.22998528E+00 -2.12064476E+00  7.20857516E+00
  19   19   19     F    9   --   6.42581370E+01  9.28005672E+00 -2.34465403E+00  7.19479457E+00
  20   20   20     F    9   --   6.39153455E+01  9.15748615E+00 -2.29845984E+00  7.18743828E+00
  21   21   21     F    9   --   6.28888978E+01  9.15160282E+00 -2.27635459E+00  7.19536948E+00
  22   22   22     F    9   --   6.93336795E+01  9.18236213E+00 -2.04445945E+00  7.22620547E+00
  23   23   23     F    9   --   6.14473108E+01  9.16648576E+00 -2.27376427E+00  7.19818010E+00
  24   24   24     F    9   --   6.20630794E+01  9.14583645E+00 -2.29831745E+00  7.19044187E+00
  25   25   25     F    9   --   6.20972790E+01  9.16010709E+00 -2.29970293E+00  7.19033340E+00
  26   26   26     F    9   --   6.34383412E+01  9.17521316E+00 -2.31996543E+00  7.20034878E+00
  27   27   27     F    9   --   6.75022677E+01  9.14515094E+00 -2.20081836E+00  7.18954628E+00
  28   28   28     F    9   --   5.48980195E+01  9.22231041E+00 -2.48234442E+00  7.18055827E+00
  29   29   29     F    9   --   6.13621237E+01  9.15206073E+00 -2.27274089E+00  7.19799473E+00
  30   30   30     F    9   --   7.02992312E+01  9.29087639E+00 -2.03834378E+00  7.22504484E+00
  31   31   31     F    9   --   7.01780998E+01  9.17466609E+00 -2.11837600E+00  7.20856411E+00
  32   32   32     F    9   --   6.71267184E+01  9.14487966E+00 -2.33684766E+00  7.18025306E+00
  33   33   33     F    9   --   6.54852555E+01  9.14825736E+00 -2.29967952E+00  7.19229297E+00
  34   34   34     F    9   --   6.42583435E+01  9.17713388E+00 -2.31577903E+00  7.19477075E+00
  35   35   35     F    9   --   6.41817142E+01  9.17087657E+00 -2.26390679E+00  7.19948286E+00
  36   36   36     F    9   --   6.22130372E+01  9.15330285E+00 -2.28607879E+00  7.19883868E+00
  37   37   37     K    19  --   2.02773662E+02  1.82808855E+01  2.93474409E+00  8.69812127E+00
  38   38   38     K    19  --   2.03039839E+02  1.85439583E+01  2.92975242E+00  8.69740229E+00
  39   39   39     K    19  --   2.10163572E+02  1.82443773E+01  2.94092525E+00  8.69752775E+00
  40   40   40     K    19  --   2.10104028E+02  1.84817625E+01  2.93703268E+00  8.69760371E+00
  41   41   41     Ca   20  --   1.94004382E+02  1.93116307E+01  6.09870634E+00  9.61436234E+00
  42   42   42     Ca   20  --   1.98237117E+02  2.10928567E+01  5.96760663E+00  9.58223283E+00
  43   43   43     Ca   20  --   1.94044914E+02  1.96190693E+01  6.10868810E+00  9.61410049E+00
  44   44   44     Ca   20  --   1.98180494E+02  1.90882541E+01  5.98663954E+00  9.58252842E+00
  45   45   45     Ge   32  --   1.25794663E+02  3.03181878E+01  7.57521555E+00  1.32658854E+01
  46   46   46     Ge   32  --   1.25787144E+02  3.00589413E+01  7.45166487E+00  1.32746172E+01
  47   47   47     Ge   32  --   1.25775957E+02  3.00553941E+01  7.55830048E+00  1.32658735E+01
  48   48   48     Ge   32  --   1.24094513E+02  3.02502445E+01  7.57822962E+00  1.32876937E+01
  49   49   49     Ge   32  --   1.25823979E+02  3.12213402E+01  7.44819928E+00  1.32744226E+01
  50   50   50     Ge   32  --   1.28858653E+02  3.00854807E+01  7.58503303E+00  1.32841787E+01
------------------------------------------------------------------------------------------------
  Sum                            4.69372484E+03  6.65165783E+02 -1.46581414E-10  4.11999997E+02
```

critic2 took 46.6 s, reading the grids included, with 16 threads (Intel(R) Xeon(R) Processor).

| Element | Valence | Mean N | Hirshfeld charge (e) | Bader charge (e) |
| --- | --- | --- | --- | --- |
| K | 9 | 8.698 | +0.302 | +0.918 |
| Ca | 10 | 9.598 | +0.402 | +1.728 |
| Ge | 14 | 13.275 | +0.725 | +2.798 |
| F | 7 | 7.199 | -0.199 | -0.760 |

The nominal charges are oxidation states that were assumed with the composition, and not calculated, so they need not be this structure's. Against them the mean Bader charges are K +0.92 for +1 (92%), Ca +1.73 for +2 (86%), Ge +2.80 for +4 (70%) and F -0.76 for -1 (76%).

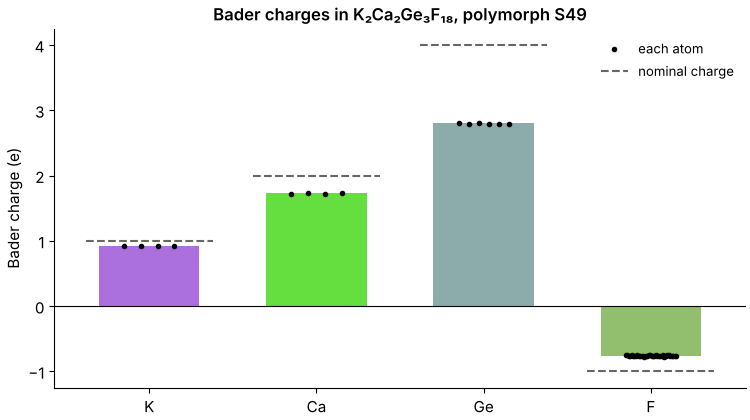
The Bader charge of each atom (dots) and each element's mean (bars), with the assumed nominal charges (dashed).

Neighbours are pairs with no third atom in the sphere that they span, and within 1.2 times either atom's nearest distance, with each distance scaled by the two covalent radii. A contact with under a fifth of the density of the densest one between the same elements is left out, as is one whose line dips twice. Along each pair's straight line the density of all electrons was interpolated, and its least value found. That lies close to the bond critical point of an unbent bond. It is low where closed shells touch, and higher where electrons are shared. Its place divides the distance into two radii.

| Pair | Distance (Å) | In the cell | Least density (e/Å³) | First radius (Å) | Second radius (Å) |
| --- | --- | --- | --- | --- | --- |
| Ge1–F30 | 1.752 | 1 | 0.985 | 0.84 | 0.91 |
| Ge3–F2 | 1.752 | 1 | 0.984 | 0.84 | 0.91 |
| Ge5–F18 | 1.779 | 1 | 0.925 | 0.85 | 0.93 |
| Ge2–F31 | 1.780 | 1 | 0.923 | 0.85 | 0.93 |
| Ge4–F1 | 1.784 | 1 | 0.916 | 0.86 | 0.93 |
| Ge4–F22 | 1.784 | 1 | 0.917 | 0.86 | 0.93 |
| Ge2–F9 | 1.789 | 1 | 0.904 | 0.86 | 0.93 |
| Ge3–F21 | 1.789 | 1 | 0.884 | 0.86 | 0.93 |
| Ge5–F27 | 1.789 | 1 | 0.904 | 0.86 | 0.93 |
| Ge1–F13 | 1.790 | 1 | 0.883 | 0.86 | 0.93 |
| Ge2–F16 | 1.794 | 1 | 0.876 | 0.86 | 0.93 |
| Ge5–F20 | 1.795 | 1 | 0.875 | 0.86 | 0.93 |
| Ge6–F5 | 1.798 | 1 | 0.883 | 0.86 | 0.93 |
| Ge6–F17 | 1.798 | 1 | 0.884 | 0.86 | 0.93 |
| Ge1–F29 | 1.804 | 1 | 0.860 | 0.87 | 0.94 |
| Ge5–F6 | 1.804 | 1 | 0.853 | 0.87 | 0.94 |
| Ge2–F32 | 1.805 | 1 | 0.853 | 0.87 | 0.94 |
| Ge3–F23 | 1.805 | 1 | 0.859 | 0.87 | 0.94 |
| Ge4–F25 | 1.809 | 1 | 0.847 | 0.87 | 0.94 |
| Ge4–F24 | 1.809 | 1 | 0.847 | 0.87 | 0.94 |
| Ge5–F8 | 1.809 | 1 | 0.853 | 0.87 | 0.94 |
| Ge2–F11 | 1.810 | 1 | 0.853 | 0.87 | 0.94 |
| Ge1–F12 | 1.814 | 1 | 0.835 | 0.87 | 0.94 |
| Ge3–F36 | 1.814 | 1 | 0.835 | 0.87 | 0.94 |
| Ge1–F15 | 1.815 | 1 | 0.839 | 0.87 | 0.94 |
| Ge3–F35 | 1.815 | 1 | 0.839 | 0.87 | 0.94 |
| Ge6–F33 | 1.816 | 1 | 0.831 | 0.87 | 0.94 |
| Ge6–F7 | 1.816 | 1 | 0.831 | 0.87 | 0.94 |
| Ge3–F4 | 1.817 | 1 | 0.827 | 0.87 | 0.94 |
| Ge1–F10 | 1.818 | 1 | 0.826 | 0.87 | 0.95 |
| Ge6–F19 | 1.818 | 1 | 0.825 | 0.87 | 0.95 |
| Ge6–F34 | 1.818 | 1 | 0.824 | 0.87 | 0.95 |
| Ge4–F26 | 1.833 | 1 | 0.792 | 0.88 | 0.95 |
| Ge4–F3 | 1.833 | 1 | 0.793 | 0.88 | 0.95 |
| Ge2–F14 | 1.853 | 1 | 0.759 | 0.89 | 0.96 |
| Ge5–F28 | 1.854 | 1 | 0.759 | 0.89 | 0.96 |
| Ca1–F13 | 2.232 | 1 | 0.284 | 1.14 | 1.09 |
| Ca3–F21 | 2.233 | 1 | 0.284 | 1.14 | 1.09 |
| Ca4–F4 | 2.248 | 1 | 0.277 | 1.15 | 1.10 |
| Ca2–F10 | 2.249 | 1 | 0.276 | 1.15 | 1.10 |
| Ca2–F3 | 2.258 | 1 | 0.271 | 1.15 | 1.11 |
| Ca4–F26 | 2.260 | 1 | 0.270 | 1.15 | 1.11 |
| Ca3–F16 | 2.268 | 1 | 0.257 | 1.16 | 1.11 |
| Ca1–F20 | 2.269 | 1 | 0.257 | 1.16 | 1.11 |
| Ca2–F36 | 2.293 | 1 | 0.255 | 1.17 | 1.12 |
| Ca4–F12 | 2.295 | 1 | 0.254 | 1.17 | 1.12 |
| Ca1–F14 | 2.313 | 1 | 0.241 | 1.18 | 1.13 |
| Ca3–F28 | 2.314 | 1 | 0.241 | 1.18 | 1.13 |
| Ca1–F34 | 2.317 | 1 | 0.225 | 1.18 | 1.14 |
| Ca3–F19 | 2.318 | 1 | 0.224 | 1.18 | 1.14 |
| Ca3–F29 | 2.347 | 1 | 0.223 | 1.20 | 1.15 |
| Ca1–F23 | 2.349 | 1 | 0.222 | 1.20 | 1.15 |
| Ca1–F24 | 2.360 | 1 | 0.205 | 1.20 | 1.16 |
| Ca3–F25 | 2.361 | 1 | 0.205 | 1.20 | 1.16 |
| Ca2–F7 | 2.363 | 1 | 0.200 | 1.21 | 1.16 |
| Ca4–F33 | 2.365 | 1 | 0.199 | 1.21 | 1.16 |
| Ca4–F6 | 2.374 | 1 | 0.196 | 1.21 | 1.16 |
| Ca2–F32 | 2.377 | 1 | 0.194 | 1.21 | 1.16 |
| Ca2–F28 | 2.393 | 1 | 0.195 | 1.22 | 1.17 |
| Ca4–F14 | 2.395 | 1 | 0.194 | 1.22 | 1.17 |
| Ca1–F35 | 2.427 | 1 | 0.182 | 1.24 | 1.19 |
| Ca3–F15 | 2.428 | 1 | 0.181 | 1.24 | 1.19 |
| Ca4–F11 | 2.482 | 1 | 0.159 | 1.24 | 1.24 |
| Ca2–F8 | 2.484 | 1 | 0.158 | 1.24 | 1.24 |
| Ca1–F9 | 2.580 | 1 | 0.123 | 1.29 | 1.29 |
| Ca3–F27 | 2.580 | 1 | 0.123 | 1.29 | 1.29 |
| K3–F30 | 2.448 | 1 | 0.173 | 1.30 | 1.15 |
| K4–F2 | 2.449 | 1 | 0.172 | 1.30 | 1.15 |
| K3–F8 | 2.569 | 1 | 0.134 | 1.34 | 1.23 |
| K1–F35 | 2.571 | 1 | 0.130 | 1.34 | 1.23 |
| K2–F15 | 2.572 | 1 | 0.130 | 1.34 | 1.23 |
| K4–F11 | 2.572 | 1 | 0.133 | 1.34 | 1.23 |
| K1–F18 | 2.611 | 1 | 0.119 | 1.36 | 1.25 |
| K2–F31 | 2.613 | 1 | 0.119 | 1.36 | 1.25 |
| K1–F29 | 2.622 | 1 | 0.116 | 1.36 | 1.26 |
| K2–F23 | 2.625 | 1 | 0.116 | 1.36 | 1.26 |
| K4–F12 | 2.692 | 1 | 0.098 | 1.40 | 1.29 |
| K3–F36 | 2.693 | 1 | 0.098 | 1.40 | 1.29 |
| K4–F17 | 2.706 | 1 | 0.098 | 1.41 | 1.30 |
| K3–F5 | 2.711 | 1 | 0.096 | 1.41 | 1.30 |
| K4–F1 | 2.720 | 1 | 0.097 | 1.41 | 1.31 |
| K3–F22 | 2.722 | 1 | 0.096 | 1.42 | 1.31 |
| K2–F5 | 2.759 | 1 | 0.089 | 1.43 | 1.32 |
| K1–F17 | 2.760 | 1 | 0.089 | 1.44 | 1.32 |
| K2–F1 | 2.847 | 1 | 0.069 | 1.48 | 1.37 |
| K1–F22 | 2.849 | 1 | 0.069 | 1.48 | 1.37 |
| K3–F26 | 2.856 | 1 | 0.070 | 1.49 | 1.37 |
| K4–F3 | 2.865 | 1 | 0.068 | 1.49 | 1.38 |
| K2–F34 | 2.890 | 1 | 0.066 | 1.50 | 1.39 |
| K1–F19 | 2.893 | 1 | 0.065 | 1.50 | 1.39 |
| K1–F5 | 2.953 | 1 | 0.057 | 1.51 | 1.45 |
| K2–F24 | 2.959 | 1 | 0.054 | 1.54 | 1.42 |
| K4–F7 | 2.961 | 1 | 0.054 | 1.54 | 1.42 |
| K1–F25 | 2.963 | 1 | 0.054 | 1.54 | 1.42 |
| K2–F17 | 2.964 | 1 | 0.056 | 1.51 | 1.45 |
| K3–F33 | 2.968 | 1 | 0.053 | 1.54 | 1.42 |
| K1–F9 | 3.056 | 1 | 0.042 | 1.59 | 1.47 |
| K2–F27 | 3.067 | 1 | 0.041 | 1.56 | 1.50 |
| K1–K2 | 3.908 | 1 | 0.011 | 1.95 | 1.95 |
| K3–K4 | 4.215 | 1 | 0.008 | 2.11 | 2.11 |

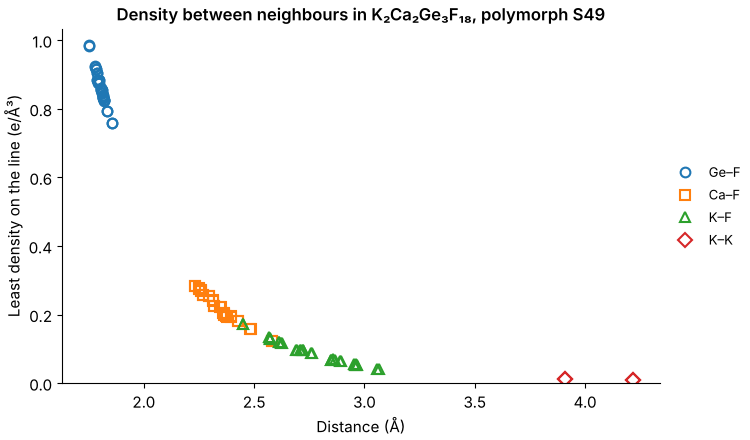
The least electron density on the straight line between each pair of neighbours, against their distance.

This is the density in e/Å³ along the densest contact of each pair of elements, against the share of the way from the first atom to the second.

| Share | Ge–F, 1.75 Å | Ca–F, 2.23 Å | K–F, 2.45 Å | K–K, 3.91 Å |
| --- | --- | --- | --- | --- |
| 0.15 | 63 | 8.13 | 5.87 | 2.98 |
| 0.20 | 30.3 | 5.4 | 3.91 | 1.31 |
| 0.25 | 12.7 | 3.75 | 2.7 | 0.483 |
| 0.30 | 5.27 | 2.22 | 1.61 | 0.17 |
| 0.35 | 2.42 | 1.21 | 0.888 | 0.0614 |
| 0.40 | 1.36 | 0.653 | 0.478 | 0.0248 |
| 0.45 | 1.02 | 0.382 | 0.268 | 0.0133 |
| 0.50 | 1 | 0.287 | 0.182 | 0.0107 |
| 0.55 | 1.18 | 0.313 | 0.181 | 0.0133 |
| 0.60 | 1.57 | 0.453 | 0.262 | 0.0248 |
| 0.65 | 2.21 | 0.763 | 0.462 | 0.0613 |
| 0.70 | 3.25 | 1.38 | 0.898 | 0.17 |
| 0.75 | 4.87 | 2.52 | 1.8 | 0.483 |
| 0.80 | 7.22 | 4.62 | 3.59 | 1.31 |
| 0.85 | 10.3 | 8.05 | 6.87 | 2.98 |

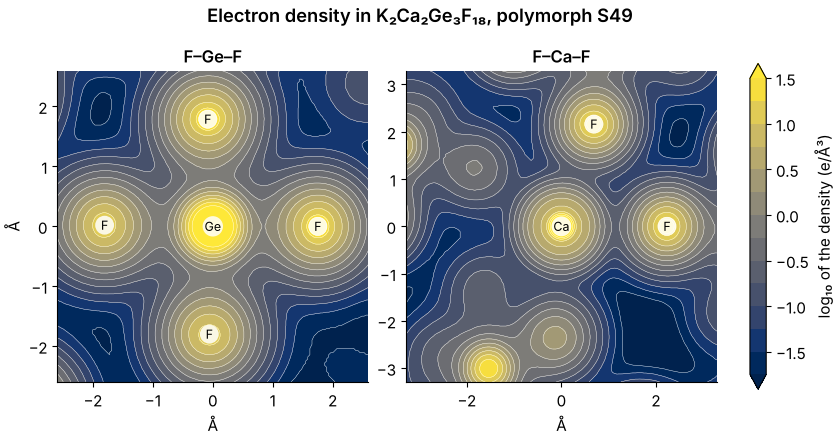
The density of all electrons in planes through F–Ge–F and F–Ca–F, with contours a quarter of a decade apart. Atoms within 0.35 Å of a plane are labelled.

The electron localisation function, ELF, is near 1 where electrons pair, 0.5 in a uniform gas, and near 0 between closed shells. It was found from the smooth valence orbitals on a grid of 60×60×60 points, so it is only qualitative near a nucleus, and means nothing inside the cores. These are its values along the same lines.

| Share | Ge–F | Ca–F | K–F | K–K |
| --- | --- | --- | --- | --- |
| 0.25 | 0.03 | 0.86 | 0.87 | 0.79 |
| 0.30 | 0.08 | 0.85 | 0.86 | 0.54 |
| 0.35 | 0.14 | 0.76 | 0.81 | 0.17 |
| 0.40 | 0.20 | 0.48 | 0.57 | 0.02 |
| 0.45 | 0.26 | 0.14 | 0.21 | 0.01 |
| 0.50 | 0.38 | 0.05 | 0.04 | 0.00 |
| 0.55 | 0.55 | 0.11 | 0.04 | 0.00 |
| 0.60 | 0.71 | 0.35 | 0.20 | 0.03 |
| 0.65 | 0.79 | 0.66 | 0.53 | 0.17 |
| 0.70 | 0.80 | 0.80 | 0.75 | 0.54 |
| 0.75 | 0.76 | 0.83 | 0.82 | 0.79 |

| Pair | Mean ELF where the density is least |
| --- | --- |
| Ge–F | 0.29 |
| Ca–F | 0.04 |
| K–F | 0.02 |
| K–K | 0.00 |

Its maxima above 0.6 that lie over 0.45 Å from every nucleus mark bonding pairs, lone pairs, or the closed outer shell of an anion or a cation. One this close to a heavy atom can lie inside its core. In a void with almost no density the function is unreliable. Those over 0.5 Å beyond the nearest atom's covalent radius aren't listed. This is the highest beside each site.

| Nearest site | ELF | Fractional position | Distance (Å) | Next nearest | Its distance (Å) |
| --- | --- | --- | --- | --- | --- |
| K4 | 1.00 | 0.500 0.083 0.750 | 1.84 | F32 | 2.07 |
| K1 | 1.00 | 0.100 0.350 0.917 | 1.84 | F25 | 2.12 |
| K3 | 0.96 | 0.467 0.600 0.717 | 1.49 | F36 | 2.22 |
| K2 | 0.90 | 0.283 0.867 0.583 | 1.84 | F32 | 2.03 |
| Ca1 | 0.87 | 0.767 0.683 0.517 | 0.59 | F20 | 1.98 |
| Ca2 | 0.87 | 0.433 0.917 0.017 | 0.62 | F10 | 1.95 |
| Ca4 | 0.87 | 0.833 0.133 0.500 | 0.60 | F26 | 1.84 |
| Ca3 | 0.87 | 0.067 0.033 0.117 | 0.61 | F15 | 1.98 |
| F9 | 0.86 | 0.533 0.617 0.550 | 0.56 | Ge2 | 2.12 |
| F11 | 0.86 | 0.783 0.133 0.800 | 0.55 | Ge2 | 2.07 |
| F27 | 0.86 | 0.000 0.717 0.050 | 0.55 | Ge5 | 2.05 |
| F8 | 0.86 | 0.150 0.650 0.700 | 0.52 | Ge5 | 2.04 |
| F31 | 0.86 | 0.450 0.917 0.483 | 0.56 | Ge2 | 2.02 |
| F6 | 0.86 | 0.983 0.417 0.817 | 0.55 | Ge5 | 2.03 |
| F22 | 0.86 | 0.367 0.367 0.950 | 0.57 | Ge4 | 2.04 |
| F29 | 0.86 | 0.350 0.250 0.150 | 0.58 | Ge1 | 2.04 |
| F32 | 0.86 | 0.417 0.833 0.683 | 0.56 | Ge2 | 2.07 |
| F35 | 0.86 | 0.500 0.617 0.183 | 0.54 | K1 | 2.08 |
| F36 | 0.86 | 0.467 0.667 0.917 | 0.56 | Ge3 | 2.08 |
| F12 | 0.86 | 0.550 0.200 0.567 | 0.57 | Ge1 | 2.04 |
| F23 | 0.86 | 0.933 0.833 0.317 | 0.56 | Ge3 | 2.10 |
| F16 | 0.86 | 0.733 0.833 0.817 | 0.57 | Ge2 | 1.99 |
| F20 | 0.86 | 0.833 0.600 0.683 | 0.59 | Ge5 | 2.04 |
| F30 | 0.86 | 0.450 0.417 0.517 | 0.56 | Ge1 | 1.99 |
| F2 | 0.86 | 0.733 0.600 0.017 | 0.54 | Ge3 | 1.99 |
| F25 | 0.86 | 0.033 0.117 0.833 | 0.55 | Ge4 | 2.00 |
| F21 | 0.86 | 0.833 0.967 0.133 | 0.54 | Ge3 | 2.01 |
| F1 | 0.86 | 0.250 0.133 0.567 | 0.57 | Ge4 | 2.01 |
| F17 | 0.86 | 0.900 0.450 0.083 | 0.55 | Ge6 | 2.01 |
| F4 | 0.86 | 0.683 0.983 0.233 | 0.57 | Ge3 | 2.04 |
| F24 | 0.86 | 0.083 0.867 0.667 | 0.56 | Ge4 | 2.10 |
| F5 | 0.86 | 0.150 0.583 0.433 | 0.55 | Ge6 | 2.00 |
| F18 | 0.86 | 0.233 0.717 0.100 | 0.53 | Ge5 | 2.04 |
| F15 | 0.86 | 0.267 0.000 0.317 | 0.52 | Ge1 | 2.05 |
| F26 | 0.86 | 0.033 0.133 0.550 | 0.55 | Ge4 | 2.08 |
| F13 | 0.86 | 0.667 0.383 0.383 | 0.56 | Ge1 | 2.03 |
| F33 | 0.86 | 0.983 0.350 0.467 | 0.56 | Ge6 | 2.03 |
| F10 | 0.86 | 0.567 0.117 0.267 | 0.54 | Ge1 | 2.07 |
| F3 | 0.86 | 0.383 0.150 0.950 | 0.55 | Ge4 | 2.01 |
| F28 | 0.86 | 0.183 0.900 0.900 | 0.55 | Ge5 | 2.07 |
| F7 | 0.85 | 0.717 0.167 0.033 | 0.56 | Ge6 | 2.03 |
| F19 | 0.85 | 0.083 0.267 0.200 | 0.57 | Ge6 | 2.09 |
| F34 | 0.85 | 0.800 0.483 0.283 | 0.55 | Ge6 | 2.08 |
| F14 | 0.85 | 0.817 0.967 0.600 | 0.53 | Ge2 | 2.03 |

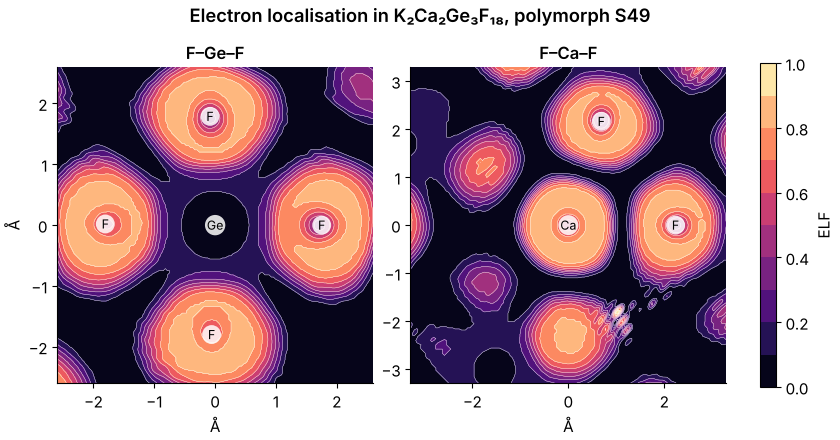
The electron localisation function of the valence electrons in planes through F–Ge–F and F–Ca–F. Atoms within 0.35 Å of a plane are labelled, and values inside their cores mean nothing. Any specks or ragged edges where the density is low are numerical noise.

VASP averages an electron's electrostatic energy in the smooth density over a small sphere round each nucleus. Between atoms of one element, a lower energy tends to bind the core electrons more tightly. It isn't a core level, which also feels exchange and correlation, and the true shape of the atom's own shells inside its sphere. So calculated core levels can split by more or less. These are VASP's values in eV, with the atoms in order of atomic number.

```
 average (electrostatic) potential at core
       1-120.1952       2-120.2448       3-120.7151       4-120.8691       5-120.3677
       6-121.0644       7-120.8838       8-120.7922       9-120.6037      10-120.8634
      11-120.7912      12-120.9143      13-120.6446      14-120.9890      15-120.7087
      16-120.8047      17-120.3699      18-120.4621      19-120.7307      20-120.7992
      21-120.6450      22-120.1937      23-120.7247      24-120.6719      25-120.6684
      26-120.7186      27-120.5985      28-120.9869      29-120.7318      30-120.2511
      31-120.4627      32-121.0645      33-120.8741      34-120.7360      35-120.7082
      36-120.9147      37 -82.9912      38 -82.9993      39 -82.8840      40 -82.8835
      41-100.8659      42-101.2443      43-100.8674      44-101.2440      45 -38.5787
      46 -38.7243      47 -38.5735      48 -38.4997      49 -38.7203      50 -38.6739
```

| Site | Energy at the core (eV) | Below the element's mean (eV) | Madelung potential of the Bader charges (V) | Of the nominal charges (V) |
| --- | --- | --- | --- | --- |
| K1 | -82.991 | +0.05 | -9.27 | -10.99 |
| K2 | -82.999 | +0.06 | -9.26 | -10.98 |
| K3 | -82.884 | -0.06 | -9.45 | -11.18 |
| K4 | -82.883 | -0.06 | -9.45 | -11.18 |
| Ca1 | -100.866 | -0.19 | -16.18 | -19.40 |
| Ca2 | -101.244 | +0.19 | -15.97 | -19.04 |
| Ca3 | -100.867 | -0.19 | -16.19 | -19.41 |
| Ca4 | -101.244 | +0.19 | -15.97 | -19.05 |
| Ge1 | -38.579 | -0.05 | -28.92 | -40.06 |
| Ge2 | -38.724 | +0.10 | -28.20 | -39.26 |
| Ge3 | -38.574 | -0.05 | -28.92 | -40.06 |
| Ge4 | -38.500 | -0.13 | -28.70 | -39.83 |
| Ge5 | -38.720 | +0.09 | -28.21 | -39.27 |
| Ge6 | -38.674 | +0.05 | -28.60 | -39.64 |
| F1 | -120.195 | -0.49 | +9.37 | +12.98 |
| F2 | -120.245 | -0.44 | +9.27 | +12.87 |
| F3 | -120.715 | +0.03 | +10.41 | +13.98 |
| F4 | -120.869 | +0.18 | +10.61 | +14.30 |
| F5 | -120.368 | -0.32 | +9.66 | +13.17 |
| F6 | -121.064 | +0.38 | +10.42 | +14.09 |
| F7 | -120.884 | +0.20 | +10.36 | +14.12 |
| F8 | -120.792 | +0.10 | +10.28 | +13.94 |
| F9 | -120.604 | -0.08 | +9.74 | +13.46 |
| F10 | -120.863 | +0.18 | +10.60 | +14.29 |
| F11 | -120.791 | +0.10 | +10.28 | +13.94 |
| F12 | -120.914 | +0.23 | +10.48 | +14.03 |
| F13 | -120.645 | -0.04 | +10.25 | +13.98 |
| F14 | -120.989 | +0.30 | +11.45 | +15.29 |
| F15 | -120.709 | +0.02 | +10.20 | +13.72 |
| F16 | -120.805 | +0.12 | +10.50 | +14.42 |
| F17 | -120.370 | -0.32 | +9.66 | +13.17 |
| F18 | -120.462 | -0.23 | +9.69 | +13.37 |
| F19 | -120.731 | +0.04 | +10.32 | +13.94 |
| F20 | -120.799 | +0.11 | +10.50 | +14.42 |
| F21 | -120.645 | -0.04 | +10.25 | +13.98 |
| F22 | -120.194 | -0.49 | +9.36 | +12.97 |
| F23 | -120.725 | +0.04 | +10.40 | +14.01 |
| F24 | -120.672 | -0.02 | +10.20 | +13.95 |
| F25 | -120.668 | -0.02 | +10.19 | +13.94 |
| F26 | -120.719 | +0.03 | +10.41 | +13.98 |
| F27 | -120.599 | -0.09 | +9.74 | +13.45 |
| F28 | -120.987 | +0.30 | +11.45 | +15.28 |
| F29 | -120.732 | +0.04 | +10.41 | +14.02 |
| F30 | -120.251 | -0.44 | +9.27 | +12.88 |
| F31 | -120.463 | -0.23 | +9.70 | +13.37 |
| F32 | -121.064 | +0.38 | +10.42 | +14.09 |
| F33 | -120.874 | +0.19 | +10.34 | +14.10 |
| F34 | -120.736 | +0.05 | +10.33 | +13.95 |
| F35 | -120.708 | +0.02 | +10.20 | +13.72 |
| F36 | -120.915 | +0.23 | +10.49 | +14.03 |

The Madelung potentials are Ewald sums over point charges at the other nuclei. A higher one binds electrons more tightly, but it leaves out the atom's own charge and the shapes of its neighbours, so it need not follow small shifts. Their energy, E = ½ Σ qV, is -9.05 eV per atom with the Bader charges and -16.50 with the nominal ones.

## Thermal expansion and heat capacity of polymorph S49

The phonons here are calculated in the learned interatomic potential that was used for the structure search.

A harmonic crystal doesn't expand. A real one does because its frequencies change with strain, so that straining it can lower the phonons' free energy at the cost of some elastic energy. Two routes are taken. The first expands to first order about the static structure, which gives every direction. The second finds the least of the free energy over several volumes, which also gives the bulk modulus against temperature, but it keeps the static shape of the cell at each volume. Neither includes the change of frequency that the phonons' own amplitudes bring.

### Polymorph S49

The structure (C2, 50 atoms) was taken from DFT and relaxed again in the learned potential, since phonons need a structure at rest in the forces that are used. Its volume went from 13.911 to 14.097 Å³ per atom, a change of 1.3%, and the furthest that an atom moved within the cell was 0.159 Å. The conventional cell is then a = 16.033, b = 11.005 and c = 11.209 Å, with α = 90.0°, β = 134.5° and γ = 90.0°.

The force constants come from moving each of the 50 atoms of the primitive cell by ±0.02 Å along three axes, in a supercell of 3300 atoms whose shortest repeat is 37.7 Å. On a mesh of 8×6×6 wave vectors, which avoids Γ, the frequencies reach 21.78 THz and average 9.12 THz. The lowest is 0.16 THz, so none is imaginary.

The mesh's modes are spread as follows, per atom of the crystal. Each mode is divided among the elements by their shares of its kinetic energy.

| Frequency (THz) | All | F | K | Ca | Ge |
| --- | --- | --- | --- | --- | --- |
| 0.00 to 0.73 | 0.0121 | 0.0062 | 0.0023 | 0.0010 | 0.0026 |
| 0.73 to 1.45 | 0.0975 | 0.0520 | 0.0246 | 0.0063 | 0.0146 |
| 1.45 to 2.18 | 0.1994 | 0.1241 | 0.0399 | 0.0076 | 0.0279 |
| 2.18 to 2.90 | 0.2242 | 0.1419 | 0.0349 | 0.0087 | 0.0387 |
| 2.90 to 3.63 | 0.1781 | 0.1174 | 0.0265 | 0.0066 | 0.0277 |
| 3.63 to 4.36 | 0.1300 | 0.0788 | 0.0253 | 0.0050 | 0.0208 |
| 4.36 to 5.08 | 0.0788 | 0.0255 | 0.0443 | 0.0039 | 0.0050 |
| 5.08 to 5.81 | 0.0974 | 0.0345 | 0.0213 | 0.0391 | 0.0024 |
| 5.81 to 6.53 | 0.1726 | 0.1106 | 0.0102 | 0.0485 | 0.0033 |
| 6.53 to 7.26 | 0.2354 | 0.1902 | 0.0062 | 0.0351 | 0.0039 |
| 7.26 to 7.99 | 0.0951 | 0.0605 | 0.0013 | 0.0311 | 0.0023 |
| 7.99 to 8.71 | 0.0394 | 0.0182 | 0.0003 | 0.0192 | 0.0017 |
| 8.71 to 9.44 | 0.0558 | 0.0520 | 0.0001 | 0.0004 | 0.0033 |
| 9.44 to 10.17 | 0.2400 | 0.2129 | 0.0006 | 0.0033 | 0.0232 |
| 10.17 to 10.89 | 0.1608 | 0.1225 | 0.0005 | 0.0049 | 0.0329 |
| 10.89 to 11.62 | 0.1313 | 0.0908 | 0.0006 | 0.0075 | 0.0324 |
| 11.62 to 12.34 | 0.0919 | 0.0651 | 0.0004 | 0.0066 | 0.0198 |
| 12.34 to 13.07 | 0.0401 | 0.0331 | 0.0001 | 0.0024 | 0.0045 |
| 13.80 to 14.52 | 0.0333 | 0.0329 | 0.0000 | 0.0003 | 0.0002 |
| 14.52 to 15.25 | 0.1008 | 0.0995 | 0.0001 | 0.0005 | 0.0007 |
| 15.25 to 15.97 | 0.0853 | 0.0833 | 0.0001 | 0.0005 | 0.0014 |
| 15.97 to 16.70 | 0.0206 | 0.0201 | 0.0000 | 0.0001 | 0.0004 |
| 16.70 to 17.43 | 0.0168 | 0.0135 | 0.0000 | 0.0000 | 0.0032 |
| 17.43 to 18.15 | 0.0629 | 0.0489 | 0.0000 | 0.0001 | 0.0139 |
| 18.15 to 18.88 | 0.1011 | 0.0787 | 0.0001 | 0.0002 | 0.0222 |
| 18.88 to 19.60 | 0.1022 | 0.0837 | 0.0000 | 0.0003 | 0.0181 |
| 19.60 to 20.33 | 0.1172 | 0.1008 | 0.0001 | 0.0005 | 0.0158 |
| 20.33 to 21.06 | 0.0397 | 0.0298 | 0.0000 | 0.0002 | 0.0097 |
| 21.06 to 21.78 | 0.0400 | 0.0326 | 0.0001 | 0.0001 | 0.0072 |

#### Heat capacity and entropy

With x = hν/kT, a mode adds k·x²eˣ/(eˣ − 1)² to the heat capacity, k[x/(eˣ − 1) − ln(1 − e⁻ˣ)] to the entropy, and hν/2 + kT ln(1 − e⁻ˣ) to the free energy. These are averaged over the mesh, and given per atom. The mean square frequency is 117.89 THz², which corresponds to a Debye temperature of (h/k)·√(5⟨ν²⟩/3) = 673 K.

| T (K) | Free energy (meV) | Energy (meV) | Entropy (k) | Cv (k) | Cv (J/(g K)) |
| --- | --- | --- | --- | --- | --- |
| 0 | 56.56 | 56.56 | 0.0000 | 0.0000 | 0.0000 |
| 30 | 56.45 | 56.82 | 0.1417 | 0.2957 | 0.0856 |
| 40 | 56.29 | 57.14 | 0.2479 | 0.4487 | 0.1299 |
| 50 | 56.02 | 57.59 | 0.3636 | 0.5923 | 0.1714 |
| 75 | 54.92 | 59.23 | 0.6671 | 0.9204 | 0.2664 |
| 100 | 53.15 | 61.53 | 0.9727 | 1.2116 | 0.3507 |
| 125 | 50.73 | 64.42 | 1.2710 | 1.4652 | 0.4240 |
| 150 | 47.68 | 67.82 | 1.5578 | 1.6826 | 0.4870 |
| 200 | 39.80 | 75.84 | 2.0913 | 2.0231 | 0.5855 |
| 250 | 29.74 | 85.11 | 2.5701 | 2.2636 | 0.6551 |
| 300 | 17.72 | 95.25 | 2.9987 | 2.4333 | 0.7042 |
| 350 | 3.96 | 106.01 | 3.3834 | 2.5544 | 0.7393 |
| 400 | −11.38 | 117.21 | 3.7306 | 2.6425 | 0.7648 |
| 450 | −28.14 | 128.74 | 4.0457 | 2.7079 | 0.7837 |
| 500 | −46.20 | 140.52 | 4.3337 | 2.7575 | 0.7980 |
| 600 | −85.80 | 164.60 | 4.8430 | 2.8259 | 0.8179 |
| 700 | −129.47 | 189.16 | 5.2821 | 2.8694 | 0.8305 |
| 800 | −176.68 | 214.02 | 5.6673 | 2.8987 | 0.8389 |
| 900 | −227.02 | 239.09 | 6.0100 | 2.9192 | 0.8449 |
| 1000 | −280.16 | 264.31 | 6.3184 | 2.9341 | 0.8492 |

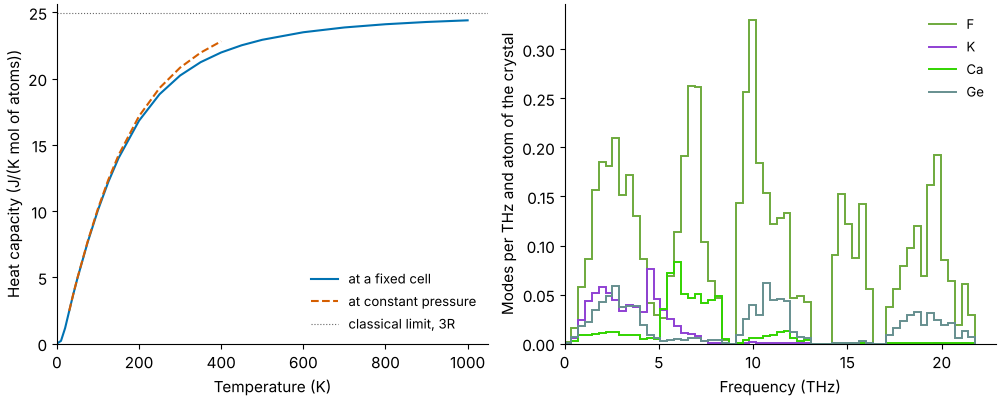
The lattice's heat capacity in S49 (left), and the density of the phonons from which it comes, divided among the elements by their shares of each mode's kinetic energy (right). The curve at constant pressure ends before the strain from warming passes 1.7% in the mean or 3% in one direction.

#### Stiffness

The cell was strained by ±0.6% in each of the six Voigt directions, with shears as engineering strains, and its atoms were relaxed each time. x, y and z are the Cartesian axes in which the conventional cell's unit vectors are a = (−0.016, 0.011, 1.000), b = (0.567, 0.824, 0.000), c = (−0.576, 0.396, −0.715). Stresses are in GPa, and positive in tension.

| Strain | xx | yy | zz | yz | xz | xy | Energy (meV/atom) | Largest shift (Å) |
| --- | --- | --- | --- | --- | --- | --- | --- | --- |
| +xx | 0.386 | 0.150 | 0.133 | 0.051 | −0.027 | −0.036 | 0.103 | 0.039 |
| −xx | −0.405 | −0.160 | −0.140 | −0.055 | 0.031 | 0.039 | 0.109 | 0.040 |
| +yy | 0.151 | 0.342 | 0.146 | −0.001 | −0.044 | −0.022 | 0.094 | 0.029 |
| −yy | −0.159 | −0.357 | −0.154 | 0.002 | 0.046 | 0.023 | 0.097 | 0.027 |
| +zz | 0.136 | 0.147 | 0.165 | 0.010 | −0.015 | 0.015 | 0.047 | 0.045 |
| −zz | −0.138 | −0.152 | −0.174 | −0.009 | 0.013 | −0.019 | 0.048 | 0.044 |
| +yz | 0.052 | −0.004 | 0.009 | 0.123 | −0.021 | −0.004 | 0.033 | 0.021 |
| −yz | −0.053 | 0.000 | −0.010 | −0.126 | 0.023 | 0.006 | 0.033 | 0.019 |
| +xz | −0.031 | −0.045 | −0.014 | −0.022 | 0.144 | 0.026 | 0.041 | 0.020 |
| −xz | 0.027 | 0.045 | 0.013 | 0.021 | −0.139 | −0.025 | 0.037 | 0.022 |
| +xy | −0.038 | −0.025 | 0.018 | −0.006 | 0.026 | 0.123 | 0.033 | 0.032 |
| −xy | 0.037 | 0.021 | −0.016 | 0.004 | −0.024 | −0.128 | 0.037 | 0.031 |

Each column of the stiffness is the difference between two such stresses over 0.012. So C₁₁ = (0.386 − (−0.405))/0.012 = 65.9 GPa. Making the matrix symmetric and giving it the relaxed structure's symmetry changes no entry by more than 0.1 GPa.

| C (GPa) | xx | yy | zz | yz | xz | xy |
| --- | --- | --- | --- | --- | --- | --- |
| xx | 65.9 | 25.8 | 22.8 | 8.7 | −4.8 | −6.3 |
| yy | 25.8 | 58.2 | 25.0 | −0.3 | −7.4 | −3.8 |
| zz | 22.8 | 25.0 | 28.2 | 1.6 | −2.3 | 2.8 |
| yz | 8.7 | −0.3 | 1.6 | 20.8 | −3.6 | −0.8 |
| xz | −4.8 | −7.4 | −2.3 | −3.6 | 23.6 | 4.2 |
| xy | −6.3 | −3.8 | 2.8 | −0.8 | 4.2 | 20.9 |

Its least eigenvalue is 10.0 GPa, so it resists every strain. Its inverse is the compliance S, and one over the sum of S's upper left nine entries is the static bulk modulus under even pressure, 26.7 GPa.

#### Grüneisen parameters

The force constants were calculated again in each of the twelve strained cells. A mode with eigenvector e and angular frequency ω then has γᵢ = −⟨e|∂D/∂εᵢ|e⟩/(2ω²) = −∂ln ω/∂εᵢ, where D is the dynamical matrix, and its volume parameter is the mean of γ along x, y and z. The optical modes at Γ are these. Each tensor is given the relaxed structure's symmetry, since a supercell can have less. Modes within 0.005 THz share their mean. No separate long-range electric term is added to the phonons, so the splitting of longitudinal from transverse optical modes is missing at Γ and rough near it.

| Mode | THz | Mostly | γ xx | γ yy | γ zz | γ volume |
| --- | --- | --- | --- | --- | --- | --- |
| 4 | 0.64 | F 63% | 6.15 | 10.68 | 0.19 | 5.67 |
| 5 | 1.18 | F 56% | 0.35 | 1.62 | 1.01 | 0.99 |
| 6 | 1.24 | K 54% | 4.60 | 2.42 | 12.91 | 6.64 |
| 7 | 1.41 | K 51% | 2.87 | 4.13 | 1.31 | 2.77 |
| 8 | 1.61 | F 67% | −0.84 | −0.33 | 0.26 | −0.30 |
| 9 | 1.68 | F 71% | 1.17 | 0.82 | 1.76 | 1.25 |
| 10 | 1.80 | F 63% | 4.02 | 3.96 | 5.30 | 4.43 |
| 11 | 1.81 | F 67% | 1.31 | 0.69 | 4.34 | 2.11 |
| 12 | 2.01 | F 85% | −0.25 | −0.34 | 0.00 | −0.20 |
| 13 | 2.06 | F 70% | 2.69 | 2.67 | 2.36 | 2.57 |
| 14 | 2.18 | F 76% | 1.51 | 0.88 | 4.66 | 2.35 |
| 15 | 2.20 | F 55% | 2.95 | 2.69 | 2.09 | 2.58 |
| 16 | 2.24 | F 62% | 0.30 | −0.11 | 3.20 | 1.13 |
| 17 | 2.31 | F 58% | 1.17 | 0.69 | 2.14 | 1.34 |
| 18 | 2.35 | F 80% | 1.73 | 1.25 | 3.01 | 2.00 |
| 19 | 2.47 | F 61% | 1.95 | 2.09 | 2.54 | 2.20 |
| 20 | 2.54 | F 68% | 2.23 | 1.42 | 2.02 | 1.89 |
| 21 | 2.61 | F 49% | 0.59 | 0.41 | 1.10 | 0.70 |
| 22 | 2.64 | F 70% | 1.19 | 1.66 | 0.61 | 1.15 |
| 23 | 2.66 | F 56% | 2.06 | 2.17 | 2.97 | 2.40 |
| 24 | 2.67 | F 66% | 2.01 | 1.79 | 0.08 | 1.29 |
| 25 | 2.86 | F 77% | 0.72 | 0.18 | 1.28 | 0.73 |
| 26 | 2.91 | F 49% | 2.35 | 2.21 | 1.88 | 2.15 |
| 27 | 2.98 | F 76% | 2.75 | 3.11 | 2.35 | 2.74 |
| 28 | 3.04 | F 58% | 2.26 | 1.39 | 1.97 | 1.87 |
| 29 | 3.06 | F 58% | 1.04 | 1.43 | 2.36 | 1.61 |
| 30 | 3.09 | F 62% | 1.45 | 1.40 | 1.50 | 1.45 |
| 31 | 3.16 | F 58% | 2.00 | 1.20 | 1.61 | 1.60 |
| 32 | 3.26 | F 74% | 2.28 | 2.08 | 2.15 | 2.17 |
| 33 | 3.26 | F 72% | 2.28 | 2.08 | 2.15 | 2.17 |
| 34 | 3.48 | F 56% | 2.21 | 2.55 | 1.73 | 2.16 |
| 35 | 3.56 | F 68% | 1.36 | 1.76 | 1.05 | 1.39 |
| 36 | 3.63 | F 66% | 1.89 | 1.78 | 2.05 | 1.91 |
| 37 | 3.68 | F 75% | 2.03 | 2.03 | 1.66 | 1.91 |
| 38 | 3.78 | F 66% | 2.74 | 1.56 | 2.01 | 2.10 |
| 39 | 3.88 | F 59% | 1.20 | 1.46 | 1.34 | 1.33 |
| 40 | 3.89 | K 40% | 3.00 | 2.48 | 3.80 | 3.09 |
| 41 | 4.00 | F 67% | 2.96 | 2.73 | 2.38 | 2.69 |
| 42 | 4.29 | F 63% | 1.58 | 1.55 | 2.08 | 1.74 |
| 43 | 4.42 | K 79% | 2.79 | 3.94 | 1.92 | 2.88 |
| 44 | 4.48 | K 58% | 2.72 | 3.11 | 1.39 | 2.41 |
| 45 | 4.66 | K 47% | 2.19 | 2.23 | 0.62 | 1.68 |
| 46 | 4.86 | K 63% | 2.48 | 2.12 | 0.92 | 1.84 |
| 47 | 5.36 | Ca 42% | 1.99 | 1.85 | 1.06 | 1.63 |
| 48 | 5.43 | Ca 37% | 1.72 | 1.41 | 0.96 | 1.36 |
| 49 | 5.65 | Ca 63% | 1.00 | 1.02 | 0.39 | 0.80 |
| 50 | 5.67 | F 43% | 1.33 | 1.04 | −0.01 | 0.79 |
| 51 | 5.69 | Ca 40% | 1.46 | 1.43 | 1.16 | 1.35 |
| 52 | 5.91 | F 46% | 1.05 | 0.90 | 0.81 | 0.92 |
| 53 | 6.00 | F 54% | 1.00 | 0.94 | 0.62 | 0.85 |
| 54 | 6.00 | Ca 54% | 1.00 | 0.94 | 0.62 | 0.85 |
| 55 | 6.03 | F 63% | 0.90 | 0.68 | 0.22 | 0.60 |
| 56 | 6.07 | F 62% | 0.88 | 0.71 | 0.66 | 0.75 |
| 57 | 6.15 | F 56% | 0.96 | 0.85 | 0.61 | 0.81 |
| 58 | 6.29 | F 91% | 0.59 | 0.45 | 0.39 | 0.48 |
| 59 | 6.43 | F 92% | 0.79 | 0.76 | 0.76 | 0.77 |
| 60 | 6.51 | F 84% | 0.77 | 0.69 | 0.22 | 0.56 |
| 61 | 6.56 | F 83% | 0.91 | 0.77 | 0.25 | 0.64 |
| 62 | 6.60 | F 92% | 0.63 | 0.52 | 0.27 | 0.47 |
| 63 | 6.65 | F 80% | 1.00 | 1.19 | 0.78 | 0.99 |
| 64 | 6.77 | F 62% | 0.77 | 0.95 | 0.60 | 0.78 |
| 65 | 6.86 | F 74% | 0.84 | 0.92 | 0.55 | 0.77 |
| 66 | 6.87 | F 87% | 1.11 | 0.97 | 0.83 | 0.97 |
| 67 | 6.93 | F 90% | 0.56 | 0.56 | 0.75 | 0.62 |
| 68 | 6.95 | F 94% | 0.58 | 0.76 | 0.40 | 0.58 |
| 69 | 7.05 | F 78% | 0.70 | 0.49 | 0.53 | 0.57 |
| 70 | 7.11 | F 90% | 0.61 | 0.74 | 0.38 | 0.58 |
| 71 | 7.21 | F 69% | 0.76 | 0.91 | 0.82 | 0.83 |
| 72 | 7.26 | F 74% | 1.39 | 1.18 | 0.53 | 1.04 |
| 73 | 7.30 | F 85% | 1.04 | 0.90 | 0.65 | 0.86 |
| 74 | 7.44 | F 66% | 0.69 | 0.78 | 0.57 | 0.68 |
| 75 | 7.85 | F 50% | 1.23 | 1.36 | 0.82 | 1.14 |
| 76 | 7.94 | F 58% | 1.20 | 1.06 | 0.79 | 1.02 |
| 77 | 8.07 | F 62% | 1.25 | 0.86 | 0.47 | 0.86 |
| 78 | 8.16 | Ca 59% | 0.94 | 0.95 | 0.46 | 0.78 |
| 79 | 9.29 | F 95% | 0.21 | 0.22 | 0.11 | 0.18 |
| 80 | 9.38 | F 94% | 0.26 | 0.22 | 0.20 | 0.23 |
| 81 | 9.38 | F 90% | 0.26 | 0.22 | 0.20 | 0.23 |
| 82 | 9.53 | F 92% | 0.24 | 0.24 | 0.09 | 0.19 |
| 83 | 9.63 | F 89% | 0.31 | 0.29 | 0.22 | 0.27 |
| 84 | 9.69 | F 88% | 0.26 | 0.25 | 0.27 | 0.26 |
| 85 | 9.69 | F 92% | 0.26 | 0.25 | 0.27 | 0.26 |
| 86 | 9.74 | F 78% | 0.09 | 0.18 | 0.03 | 0.10 |
| 87 | 9.82 | F 92% | 0.31 | 0.29 | 0.29 | 0.30 |
| 88 | 9.86 | F 86% | 0.30 | 0.32 | 0.25 | 0.29 |
| 89 | 9.91 | F 85% | 0.43 | 0.33 | 0.14 | 0.30 |
| 90 | 9.99 | F 74% | 0.36 | 0.35 | 0.06 | 0.26 |
| 91 | 10.01 | F 93% | 0.20 | 0.25 | 0.14 | 0.20 |
| 92 | 10.06 | F 85% | 0.28 | 0.27 | 0.18 | 0.24 |
| 93 | 10.07 | F 92% | 0.36 | 0.37 | 0.46 | 0.39 |
| 94 | 10.15 | F 87% | 0.39 | 0.43 | 0.47 | 0.43 |
| 95 | 10.23 | F 90% | 0.52 | 0.50 | 0.57 | 0.53 |
| 96 | 10.35 | F 92% | 0.37 | 0.32 | 0.28 | 0.33 |
| 97 | 10.49 | F 72% | 0.28 | 0.21 | 0.34 | 0.28 |
| 98 | 10.52 | F 66% | 0.12 | 0.16 | 0.30 | 0.19 |
| 99 | 10.56 | F 62% | 0.20 | 0.25 | 0.10 | 0.18 |
| 100 | 10.77 | F 70% | 0.11 | 0.19 | 0.22 | 0.17 |
| 101 | 10.89 | F 64% | 0.33 | 0.28 | 0.21 | 0.27 |
| 102 | 10.91 | F 76% | 0.32 | 0.34 | 0.48 | 0.38 |
| 103 | 11.06 | F 67% | 0.31 | 0.28 | 0.24 | 0.28 |
| 104 | 11.07 | F 67% | 0.31 | 0.28 | 0.24 | 0.28 |
| 105 | 11.22 | F 76% | −0.11 | 0.14 | 0.08 | 0.03 |
| 106 | 11.25 | F 71% | 0.34 | 0.33 | 0.18 | 0.28 |
| 107 | 11.46 | F 71% | 0.35 | 0.22 | 0.37 | 0.31 |
| 108 | 11.53 | F 71% | 0.40 | 0.30 | 0.54 | 0.41 |
| 109 | 11.84 | F 63% | 0.20 | 0.13 | 0.27 | 0.20 |
| 110 | 11.87 | F 67% | 0.34 | 0.38 | 0.31 | 0.34 |
| 111 | 11.98 | F 72% | 0.22 | 0.31 | 0.22 | 0.25 |
| 112 | 12.10 | F 72% | 0.51 | 0.40 | 0.80 | 0.57 |
| 113 | 12.55 | F 84% | 1.12 | 0.76 | 0.54 | 0.81 |
| 114 | 12.60 | F 81% | 1.24 | 0.80 | 0.62 | 0.88 |
| 115 | 14.34 | F 99% | 0.38 | 0.38 | 0.21 | 0.32 |
| 116 | 14.51 | F 99% | 0.32 | 0.50 | 0.19 | 0.34 |
| 117 | 14.60 | F 99% | 0.34 | 0.47 | 0.34 | 0.39 |
| 118 | 14.70 | F 99% | 0.71 | 0.60 | 0.41 | 0.57 |
| 119 | 14.90 | F 99% | 0.41 | 0.33 | 0.53 | 0.42 |
| 120 | 15.02 | F 99% | 0.44 | 0.35 | 0.23 | 0.34 |
| 121 | 15.09 | F 99% | 0.63 | 0.50 | 0.56 | 0.56 |
| 122 | 15.45 | F 97% | 0.44 | 0.60 | 0.41 | 0.48 |
| 123 | 15.58 | F 97% | 0.37 | 0.38 | 0.17 | 0.30 |
| 124 | 15.67 | F 98% | 0.68 | 0.58 | 0.29 | 0.52 |
| 125 | 15.82 | F 98% | 0.50 | 0.45 | 0.12 | 0.36 |
| 126 | 16.09 | F 97% | 0.53 | 0.47 | 0.18 | 0.39 |
| 127 | 17.23 | F 81% | 0.28 | 0.19 | 0.14 | 0.21 |
| 128 | 17.61 | F 77% | 0.42 | 0.38 | 0.48 | 0.43 |
| 129 | 17.84 | F 78% | 0.85 | 0.55 | 0.46 | 0.62 |
| 130 | 18.09 | F 78% | 0.42 | 0.32 | 0.38 | 0.37 |
| 131 | 18.29 | F 77% | 0.32 | 0.32 | 0.33 | 0.33 |
| 132 | 18.35 | F 77% | 0.33 | 0.32 | 0.31 | 0.32 |
| 133 | 18.50 | F 79% | 0.27 | 0.27 | 0.30 | 0.28 |
| 134 | 18.57 | F 76% | 0.30 | 0.36 | 0.30 | 0.32 |
| 135 | 18.58 | F 81% | 0.30 | 0.36 | 0.30 | 0.32 |
| 136 | 18.95 | F 80% | 0.41 | 0.23 | 0.30 | 0.31 |
| 137 | 19.11 | F 77% | 0.33 | 0.28 | 0.22 | 0.28 |
| 138 | 19.28 | F 85% | 0.46 | 0.36 | 0.17 | 0.33 |
| 139 | 19.34 | F 74% | 0.16 | 0.28 | 0.18 | 0.21 |
| 140 | 19.49 | F 93% | 0.41 | 0.32 | 0.24 | 0.32 |
| 141 | 19.52 | F 81% | 0.43 | 0.37 | 0.11 | 0.30 |
| 142 | 19.80 | F 88% | 0.09 | 0.20 | 0.19 | 0.16 |
| 143 | 19.85 | F 92% | 0.28 | 0.30 | 0.03 | 0.21 |
| 144 | 19.86 | F 89% | 0.26 | 0.27 | 0.00 | 0.18 |
| 145 | 19.97 | F 80% | 0.27 | 0.39 | 0.07 | 0.25 |
| 146 | 20.02 | F 86% | 0.30 | 0.43 | 0.12 | 0.28 |
| 147 | 20.34 | F 77% | 0.40 | 0.50 | 0.15 | 0.35 |
| 148 | 20.45 | F 75% | 0.28 | 0.36 | 0.16 | 0.27 |
| 149 | 21.19 | F 85% | 0.70 | 0.59 | 0.16 | 0.49 |
| 150 | 21.31 | F 82% | 0.73 | 0.59 | 0.16 | 0.49 |

Over the whole mesh, with the branches numbered by frequency at each wave vector:

| Branch | Range (THz) | Mean γ | Its standard deviation | Heat capacity at 300 K (k) | Mostly |
| --- | --- | --- | --- | --- | --- |
| 1 | 0.16 to 0.96 | 3.02 | 1.71 | 0.999 | F 50% |
| 2 | 0.29 to 1.09 | 1.88 | 1.48 | 0.998 | F 54% |
| 3 | 0.49 to 1.22 | 2.22 | 1.26 | 0.998 | F 54% |
| 4 | 0.62 to 1.45 | 2.42 | 1.37 | 0.997 | F 53% |
| 5 | 1.21 to 1.49 | 2.47 | 1.36 | 0.996 | F 53% |
| 6 | 1.25 to 1.53 | 1.93 | 1.19 | 0.996 | F 58% |
| 7 | 1.37 to 1.65 | 1.91 | 0.91 | 0.995 | F 59% |
| 8 | 1.52 to 1.70 | 2.02 | 0.95 | 0.994 | F 62% |
| 9 | 1.60 to 1.78 | 1.97 | 0.66 | 0.994 | F 64% |
| 10 | 1.72 to 1.84 | 2.24 | 0.69 | 0.993 | F 63% |
| 11 | 1.76 to 1.93 | 2.25 | 0.70 | 0.993 | F 63% |
| 12 | 1.85 to 2.02 | 1.95 | 0.73 | 0.992 | F 64% |
| 13 | 1.90 to 2.09 | 1.98 | 0.63 | 0.992 | F 62% |
| 14 | 1.98 to 2.17 | 2.03 | 0.53 | 0.991 | F 61% |
| 15 | 2.02 to 2.24 | 1.96 | 0.60 | 0.991 | F 61% |
| 16 | 2.09 to 2.26 | 1.83 | 0.49 | 0.990 | F 62% |
| 17 | 2.17 to 2.32 | 1.87 | 0.56 | 0.989 | F 62% |
| 18 | 2.23 to 2.42 | 1.89 | 0.50 | 0.989 | F 63% |
| 19 | 2.31 to 2.50 | 1.85 | 0.47 | 0.988 | F 60% |
| 20 | 2.38 to 2.57 | 1.73 | 0.47 | 0.987 | F 61% |
| 21 | 2.46 to 2.59 | 1.63 | 0.45 | 0.987 | F 63% |
| 22 | 2.49 to 2.65 | 1.61 | 0.43 | 0.986 | F 62% |
| 23 | 2.57 to 2.73 | 1.63 | 0.39 | 0.985 | F 62% |
| 24 | 2.64 to 2.78 | 1.52 | 0.42 | 0.985 | F 65% |
| 25 | 2.70 to 2.87 | 1.41 | 0.39 | 0.984 | F 66% |
| 26 | 2.77 to 2.94 | 1.50 | 0.31 | 0.983 | F 68% |
| 27 | 2.81 to 2.98 | 1.58 | 0.34 | 0.982 | F 65% |
| 28 | 2.88 to 3.03 | 1.81 | 0.43 | 0.982 | F 67% |
| 29 | 2.97 to 3.14 | 1.72 | 0.28 | 0.980 | F 66% |
| 30 | 3.07 to 3.23 | 1.77 | 0.26 | 0.979 | F 64% |
| 31 | 3.16 to 3.31 | 1.80 | 0.34 | 0.978 | F 67% |
| 32 | 3.24 to 3.38 | 1.84 | 0.31 | 0.977 | F 66% |
| 33 | 3.29 to 3.45 | 1.86 | 0.29 | 0.976 | F 67% |
| 34 | 3.39 to 3.54 | 1.89 | 0.23 | 0.975 | F 64% |
| 35 | 3.44 to 3.62 | 1.78 | 0.25 | 0.974 | F 67% |
| 36 | 3.56 to 3.72 | 1.88 | 0.24 | 0.972 | F 66% |
| 37 | 3.60 to 3.79 | 1.99 | 0.24 | 0.971 | F 62% |
| 38 | 3.69 to 3.88 | 1.83 | 0.25 | 0.970 | F 63% |
| 39 | 3.82 to 4.01 | 1.85 | 0.29 | 0.968 | F 59% |
| 40 | 3.88 to 4.09 | 2.49 | 0.34 | 0.967 | F 54% |
| 41 | 4.01 to 4.20 | 2.60 | 0.32 | 0.965 | F 55% |
| 42 | 4.14 to 4.32 | 2.30 | 0.22 | 0.963 | F 71% |
| 43 | 4.34 to 4.48 | 2.64 | 0.18 | 0.959 | K 56% |
| 44 | 4.46 to 4.67 | 2.43 | 0.22 | 0.957 | K 62% |
| 45 | 4.59 to 4.85 | 1.99 | 0.19 | 0.954 | K 53% |
| 46 | 4.77 to 4.96 | 1.80 | 0.09 | 0.951 | K 54% |
| 47 | 5.20 to 5.42 | 1.49 | 0.05 | 0.942 | Ca 36% |
| 48 | 5.34 to 5.49 | 1.41 | 0.13 | 0.940 | Ca 35% |
| 49 | 5.56 to 5.67 | 0.89 | 0.19 | 0.935 | Ca 52% |
| 50 | 5.65 to 5.76 | 1.00 | 0.16 | 0.933 | F 42% |
| 51 | 5.70 to 5.83 | 1.02 | 0.13 | 0.932 | F 48% |
| 52 | 5.81 to 5.93 | 0.80 | 0.12 | 0.930 | F 49% |
| 53 | 5.84 to 6.01 | 0.77 | 0.09 | 0.928 | F 51% |
| 54 | 5.95 to 6.13 | 0.75 | 0.08 | 0.925 | F 52% |
| 55 | 6.07 to 6.24 | 0.73 | 0.09 | 0.923 | F 57% |
| 56 | 6.10 to 6.27 | 0.76 | 0.11 | 0.921 | F 63% |
| 57 | 6.23 to 6.36 | 0.59 | 0.10 | 0.919 | F 77% |
| 58 | 6.30 to 6.45 | 0.64 | 0.14 | 0.918 | F 78% |
| 59 | 6.42 to 6.51 | 0.71 | 0.11 | 0.915 | F 79% |
| 60 | 6.47 to 6.56 | 0.61 | 0.10 | 0.914 | F 82% |
| 61 | 6.55 to 6.64 | 0.65 | 0.09 | 0.912 | F 83% |
| 62 | 6.59 to 6.71 | 0.71 | 0.10 | 0.911 | F 80% |
| 63 | 6.64 to 6.75 | 0.71 | 0.08 | 0.910 | F 80% |
| 64 | 6.70 to 6.81 | 0.73 | 0.07 | 0.908 | F 75% |
| 65 | 6.79 to 6.90 | 0.72 | 0.07 | 0.906 | F 85% |
| 66 | 6.86 to 6.95 | 0.73 | 0.08 | 0.904 | F 86% |
| 67 | 6.90 to 7.01 | 0.72 | 0.10 | 0.903 | F 82% |
| 68 | 6.96 to 7.06 | 0.71 | 0.07 | 0.902 | F 83% |
| 69 | 7.01 to 7.10 | 0.67 | 0.07 | 0.900 | F 83% |
| 70 | 7.09 to 7.21 | 0.79 | 0.07 | 0.898 | F 76% |
| 71 | 7.15 to 7.26 | 0.80 | 0.08 | 0.896 | F 76% |
| 72 | 7.21 to 7.34 | 0.79 | 0.09 | 0.894 | F 78% |
| 73 | 7.28 to 7.44 | 0.74 | 0.09 | 0.892 | F 67% |
| 74 | 7.38 to 7.60 | 0.67 | 0.07 | 0.889 | F 64% |
| 75 | 7.70 to 7.93 | 1.12 | 0.04 | 0.879 | F 52% |
| 76 | 7.88 to 8.04 | 1.02 | 0.08 | 0.876 | F 62% |
| 77 | 7.94 to 8.29 | 0.88 | 0.10 | 0.872 | Ca 48% |
| 78 | 8.05 to 8.60 | 0.76 | 0.04 | 0.867 | Ca 49% |
| 79 | 9.24 to 9.30 | 0.21 | 0.02 | 0.835 | F 94% |
| 80 | 9.30 to 9.38 | 0.23 | 0.02 | 0.833 | F 92% |
| 81 | 9.38 to 9.47 | 0.19 | 0.01 | 0.830 | F 93% |
| 82 | 9.46 to 9.57 | 0.18 | 0.02 | 0.827 | F 93% |
| 83 | 9.57 to 9.63 | 0.23 | 0.03 | 0.825 | F 91% |
| 84 | 9.63 to 9.72 | 0.26 | 0.05 | 0.822 | F 91% |
| 85 | 9.69 to 9.77 | 0.24 | 0.05 | 0.820 | F 89% |
| 86 | 9.72 to 9.82 | 0.23 | 0.04 | 0.819 | F 86% |
| 87 | 9.79 to 9.87 | 0.23 | 0.04 | 0.817 | F 86% |
| 88 | 9.83 to 9.90 | 0.25 | 0.03 | 0.816 | F 88% |
| 89 | 9.88 to 9.98 | 0.28 | 0.03 | 0.814 | F 88% |
| 90 | 9.92 to 10.01 | 0.31 | 0.03 | 0.812 | F 89% |
| 91 | 9.99 to 10.06 | 0.35 | 0.05 | 0.810 | F 88% |
| 92 | 10.04 to 10.13 | 0.33 | 0.05 | 0.809 | F 87% |
| 93 | 10.08 to 10.22 | 0.33 | 0.03 | 0.807 | F 88% |
| 94 | 10.16 to 10.29 | 0.44 | 0.04 | 0.804 | F 87% |
| 95 | 10.23 to 10.36 | 0.37 | 0.06 | 0.800 | F 89% |
| 96 | 10.34 to 10.51 | 0.36 | 0.05 | 0.798 | F 84% |
| 97 | 10.46 to 10.57 | 0.26 | 0.05 | 0.794 | F 72% |
| 98 | 10.54 to 10.66 | 0.21 | 0.02 | 0.791 | F 69% |
| 99 | 10.63 to 10.78 | 0.24 | 0.03 | 0.788 | F 68% |
| 100 | 10.73 to 10.87 | 0.26 | 0.03 | 0.784 | F 68% |
| 101 | 10.80 to 10.93 | 0.28 | 0.03 | 0.782 | F 68% |
| 102 | 10.90 to 11.04 | 0.28 | 0.05 | 0.778 | F 70% |
| 103 | 10.98 to 11.15 | 0.23 | 0.04 | 0.775 | F 69% |
| 104 | 11.07 to 11.31 | 0.25 | 0.04 | 0.771 | F 69% |
| 105 | 11.18 to 11.39 | 0.31 | 0.04 | 0.766 | F 68% |
| 106 | 11.25 to 11.51 | 0.26 | 0.04 | 0.763 | F 70% |
| 107 | 11.43 to 11.57 | 0.32 | 0.05 | 0.759 | F 70% |
| 108 | 11.53 to 11.73 | 0.33 | 0.06 | 0.755 | F 69% |
| 109 | 11.62 to 11.83 | 0.29 | 0.06 | 0.751 | F 67% |
| 110 | 11.73 to 11.93 | 0.30 | 0.07 | 0.747 | F 69% |
| 111 | 11.89 to 12.03 | 0.26 | 0.05 | 0.744 | F 75% |
| 112 | 12.10 to 12.34 | 0.55 | 0.02 | 0.735 | F 73% |
| 113 | 12.52 to 12.70 | 0.85 | 0.02 | 0.721 | F 83% |
| 114 | 12.63 to 12.97 | 0.79 | 0.03 | 0.713 | F 82% |
| 115 | 14.34 to 14.46 | 0.32 | 0.03 | 0.654 | F 99% |
| 116 | 14.44 to 14.61 | 0.37 | 0.05 | 0.650 | F 99% |
| 117 | 14.51 to 14.64 | 0.39 | 0.03 | 0.647 | F 99% |
| 118 | 14.60 to 14.71 | 0.58 | 0.07 | 0.645 | F 99% |
| 119 | 14.82 to 14.97 | 0.41 | 0.03 | 0.636 | F 99% |
| 120 | 14.94 to 15.07 | 0.36 | 0.03 | 0.632 | F 99% |
| 121 | 15.10 to 15.33 | 0.50 | 0.03 | 0.624 | F 98% |
| 122 | 15.31 to 15.49 | 0.46 | 0.01 | 0.618 | F 98% |
| 123 | 15.55 to 15.71 | 0.43 | 0.07 | 0.609 | F 98% |
| 124 | 15.67 to 15.81 | 0.39 | 0.06 | 0.605 | F 97% |
| 125 | 15.76 to 16.00 | 0.42 | 0.06 | 0.599 | F 98% |
| 126 | 16.00 to 16.23 | 0.36 | 0.04 | 0.592 | F 98% |
| 127 | 17.24 to 17.53 | 0.22 | 0.02 | 0.546 | F 80% |
| 128 | 17.59 to 17.80 | 0.44 | 0.04 | 0.534 | F 77% |
| 129 | 17.74 to 17.91 | 0.52 | 0.05 | 0.529 | F 78% |
| 130 | 17.86 to 18.17 | 0.39 | 0.03 | 0.523 | F 78% |
| 131 | 18.29 to 18.48 | 0.34 | 0.01 | 0.510 | F 77% |
| 132 | 18.36 to 18.55 | 0.34 | 0.02 | 0.507 | F 77% |
| 133 | 18.48 to 18.63 | 0.29 | 0.02 | 0.504 | F 78% |
| 134 | 18.57 to 18.70 | 0.31 | 0.03 | 0.501 | F 79% |
| 135 | 18.61 to 18.91 | 0.33 | 0.03 | 0.495 | F 78% |
| 136 | 18.82 to 19.12 | 0.30 | 0.02 | 0.488 | F 78% |
| 137 | 19.11 to 19.30 | 0.30 | 0.02 | 0.480 | F 78% |
| 138 | 19.26 to 19.37 | 0.28 | 0.03 | 0.476 | F 79% |
| 139 | 19.33 to 19.47 | 0.32 | 0.02 | 0.473 | F 88% |
| 140 | 19.46 to 19.60 | 0.30 | 0.02 | 0.471 | F 86% |
| 141 | 19.51 to 19.74 | 0.24 | 0.04 | 0.465 | F 86% |
| 142 | 19.72 to 19.83 | 0.18 | 0.02 | 0.462 | F 89% |
| 143 | 19.78 to 19.92 | 0.21 | 0.02 | 0.459 | F 90% |
| 144 | 19.86 to 20.00 | 0.20 | 0.02 | 0.457 | F 88% |
| 145 | 19.92 to 20.16 | 0.25 | 0.04 | 0.453 | F 83% |
| 146 | 20.03 to 20.37 | 0.28 | 0.02 | 0.447 | F 80% |
| 147 | 20.24 to 20.67 | 0.30 | 0.02 | 0.437 | F 75% |
| 148 | 20.46 to 21.04 | 0.29 | 0.04 | 0.431 | F 75% |
| 149 | 21.12 to 21.36 | 0.48 | 0.01 | 0.413 | F 83% |
| 150 | 21.31 to 21.78 | 0.49 | 0.02 | 0.406 | F 80% |

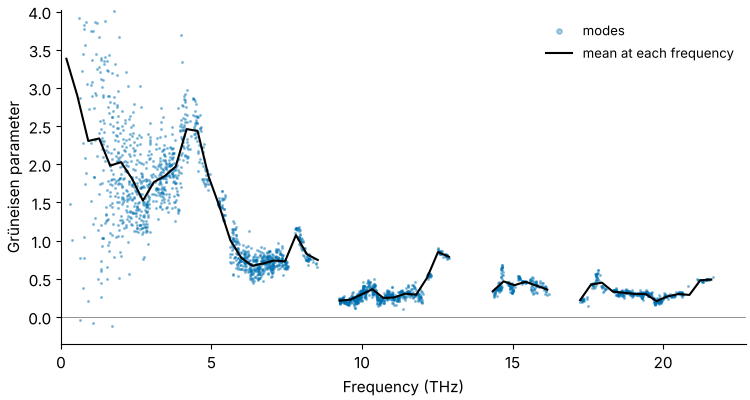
The volume Grüneisen parameters of 2,500 modes of S49 picked at random from the mesh, of which 18 lie outside the plot. A positive one softens as the crystal swells. Modes with a negative one hold 0.3% of the heat capacity at 300 K.

#### Expansion to first order

Warming at a fixed cell builds up a thermal pressure, positive in compression, whose slope with temperature is Σ c·γᵢ/V over the modes, where c is a mode's heat capacity. Letting the cell yield turns that into α = S·Σ c·γ/V. At 300 K, Cv = 2.4333 k per atom and V = 14.097 Å³ per atom, so Cv/V = 2.3831 MPa/K.

| Direction | γ, weighted by heat capacity | Thermal pressure's slope (MPa/K) | α (10⁻⁶/K) |
| --- | --- | --- | --- |
| xx | 1.081 | 2.576 | 9.25 |
| yy | 1.033 | 2.462 | 3.29 |
| zz | 1.049 | 2.500 | 80.28 |
| yz | 0.061 | 0.145 | −2.94 |
| xz | −0.088 | −0.210 | 4.28 |
| xy | −0.063 | −0.149 | −15.61 |

The first three add up to a volume coefficient of 92.8×10⁻⁶/K, and the shears are engineering strains. The tensor's principal values are −2.1, 14.5, 80.4×10⁻⁶/K. Zero-point motion alone swells the static cell by 1.17% in volume. The heat capacity at constant pressure adds T·V·α·C·α, which is 0.0716 k per atom at 300 K.

| T (K) | γ = αBV/Cv | α along a (10⁻⁶/K) | along b | along c | α volume | Volume over the static one (%) | Cp (J/(K mol of atoms)) |
| --- | --- | --- | --- | --- | --- | --- | --- |
| 30 | 2.295 | 29.62 | −4.79 | 15.04 | 24.88 | 1.200 | 2.463 |
| 40 | 2.172 | 41.06 | −6.60 | 21.85 | 35.73 | 1.231 | 3.744 |
| 50 | 2.053 | 49.35 | −7.41 | 27.11 | 44.57 | 1.271 | 4.949 |
| 75 | 1.775 | 61.41 | −7.26 | 35.47 | 59.89 | 1.403 | 7.716 |
| 100 | 1.562 | 67.64 | −6.32 | 40.22 | 69.39 | 1.566 | 10.186 |
| 125 | 1.412 | 71.46 | −5.42 | 43.29 | 75.81 | 1.748 | 12.349 |
| 150 | 1.304 | 74.04 | −4.67 | 45.43 | 80.43 | 1.943 | 14.214 |
| 200 | 1.167 | 77.25 | −3.51 | 48.18 | 86.57 | 2.362 | 17.166 |
| 250 | 1.089 | 79.06 | −2.68 | 49.78 | 90.35 | 2.805 | 19.291 |
| 300 | 1.041 | 80.16 | −2.08 | 50.79 | 92.82 | 3.264 | 20.826 |
| 350 | 1.009 | 80.87 | −1.65 | 51.45 | 94.50 | 3.732 | 21.958 |
| 400 | 0.988 | 81.35 | −1.32 | 51.91 | 95.69 | 4.208 | 22.813 |

Under 30 K the mesh is too coarse for the few modes that count. By 450 K the strain from warming has passed 1.7% in the mean or 3% in one direction, and a theory of first order gives no value.

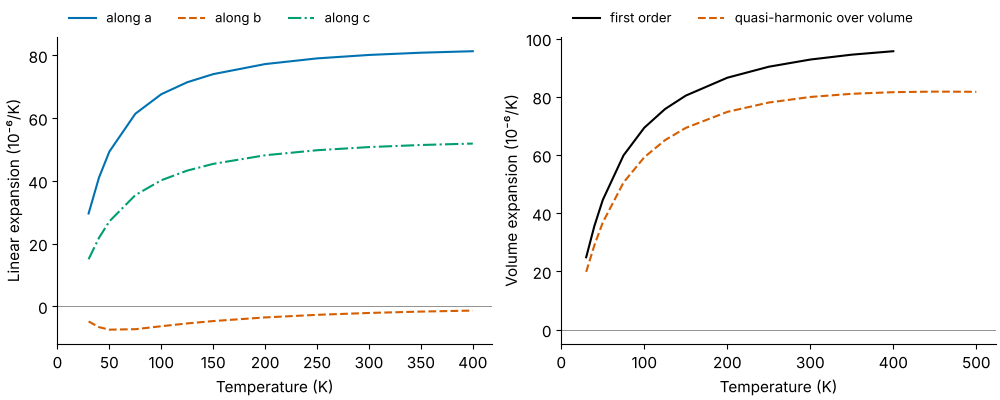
The coefficients of thermal expansion of S49, along the conventional cell's axes to first order (left) and of its volume (right). The first-order curves end before the strain from warming passes 1.7% in the mean or 3% in one direction. The quasi-harmonic curve ends where its least free energy leaves the volumes in the fit, or at 1,000 K.

#### The quasi-harmonic approximation over volume

At each of these volumes the cell's shape and the atoms were relaxed in the static potential, and the phonons were calculated again. Energies are in meV per atom, the static one being measured from the static minimum.

| Change (%) | Volume (Å³/atom) | Static energy | Static pressure (GPa) | Lowest mode (THz) | Mean (THz) | Phonons' free energy at 0 K | 300 K | 600 K | 900 K | In the fit |
| --- | --- | --- | --- | --- | --- | --- | --- | --- | --- | --- |
| −3.5 | 13.604 | 1.58 | 1.081 | 0.25 | 9.283 | 57.59 | 20.36 | −80.87 | −219.73 | yes |
| −2.0 | 13.815 | 0.49 | 0.575 | 0.21 | 9.209 | 57.13 | 19.23 | −82.97 | −222.83 | yes |
| −1.0 | 13.956 | 0.12 | 0.276 | 0.19 | 9.163 | 56.84 | 18.49 | −84.36 | −224.89 | yes |
| 0.0 | 14.097 | 0.00 | 0.000 | 0.17 | 9.118 | 56.56 | 17.72 | −85.80 | −227.03 | yes |
| 1.0 | 14.238 | 0.11 | −0.259 | 0.17 | 9.076 | 56.30 | 17.06 | −87.05 | −228.87 | yes |
| 2.0 | 14.379 | 0.45 | −0.508 | 0.14 | 9.035 | 56.05 | 16.38 | −88.31 | −230.74 | yes |
| 3.5 | 14.590 | 1.36 | −0.864 | 0.16 | 8.978 | 55.69 | 15.48 | −89.99 | −233.22 | yes |
| 5.0 | 14.802 | 2.73 | −1.194 | 0.12 | 8.920 | 55.33 | 14.42 | −91.99 | −236.19 | yes |
| 7.0 | 15.084 | 5.16 | −1.544 | 0.29i | 8.853 | 54.92 | 13.14 | −94.31 | −239.53 | no |
| 9.5 | 15.436 | 8.94 | −1.895 | 0.12 | 8.804 | 54.62 | 12.90 | −94.77 | −240.27 | no |

Modes that are imaginary or under 0.1 THz are left out of the sums, and take their entropy with them. So the fit uses the longest run of volumes round the static one in which a real lowest mode keeps a third of its frequency, the share that is left out changes by under 0.05%, the cell relaxed, and the results lie on smooth curves.

The static energy is fitted by a third-order Birch–Murnaghan curve, which gives the calculated pressures within 0.03 GPa, and the phonons' free energy by a parabola, which misses it at 300 K by at most 0.077 meV per atom. Their sum F is least at the equilibrium volume. There B = V·∂²F/∂V², α = (∂s/∂V)/B with s the entropy, and Cp = Cv + T·V·B·α².

| T (K) | Volume (Å³/atom) | B (GPa) | α volume (10⁻⁶/K) | The same to first order | Cp (J/(K mol of atoms)) |
| --- | --- | --- | --- | --- | --- |
| 0 | 14.2555 | 27.1 | 0.0 | 0.0 | 0.000 |
| 50 | 14.2666 | 26.9 | 36.8 | 44.6 | 5.035 |
| 75 | 14.2824 | 26.8 | 50.6 | 59.9 | 7.793 |
| 100 | 14.3022 | 26.7 | 59.2 | 69.4 | 10.249 |
| 125 | 14.3244 | 26.6 | 65.1 | 75.8 | 12.396 |
| 150 | 14.3486 | 26.6 | 69.3 | 80.4 | 14.246 |
| 200 | 14.4008 | 26.4 | 74.8 | 86.6 | 17.164 |
| 250 | 14.4559 | 26.2 | 78.1 | 90.4 | 19.251 |
| 300 | 14.5131 | 26.0 | 80.0 | 92.8 | 20.744 |
| 350 | 14.5718 | 25.9 | 81.1 | 94.5 | 21.831 |
| 400 | 14.6311 | 25.8 | 81.6 | 95.7 | 22.640 |
| 450 | 14.6910 | 25.6 | 81.8 | none | 23.257 |
| 500 | 14.7512 | 25.5 | 81.7 | none | 23.739 |

By 600 K the least free energy has left the volumes in the fit, and no value is given.

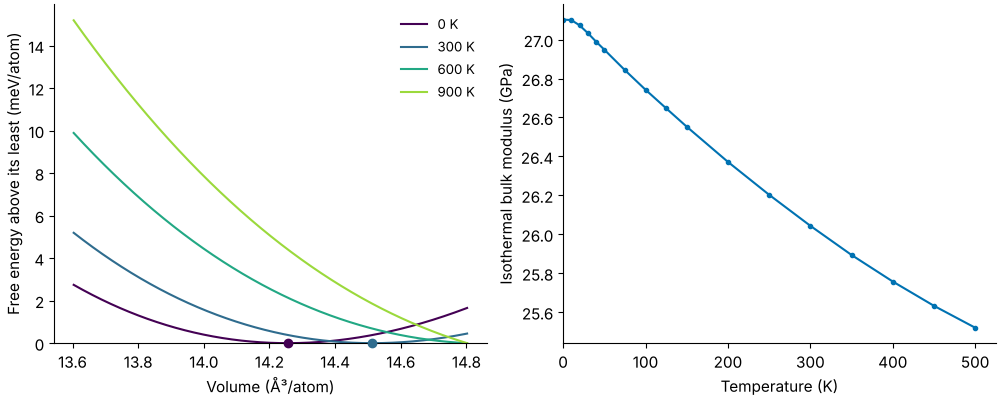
The fitted quasi-harmonic free energy of S49 against volume, each curve measured from its own lowest value, with a dot on each minimum that lies inside the range (left). The bulk modulus is the curvature at the minimum (right).

#### Error bars

The first-order calculation was repeated with a supercell of 1200 atoms, a mesh of 6×6×6 and strains of ±1.0%. Its lowest mode is 0.28i THz. At 300 K the two runs give the following.

| Run | α along a (10⁻⁶/K) | along b | along c | α volume | γ = αBV/Cv | Static B (GPa) | Cp (J/(K mol of atoms)) | Entropy (J/(K mol of atoms)) |
| --- | --- | --- | --- | --- | --- | --- | --- | --- |
| Main | 80.16 | −2.08 | 50.79 | 92.82 | 1.04 | 26.72 | 20.83 | 24.93 |
| Repeated | 75.63 | −0.31 | 44.59 | 89.34 | 1.00 | 26.74 | 20.79 | 24.93 |

The fit over volume was repeated without an outer volume.

| Fit | B (GPa) | α volume (10⁻⁶/K) |
| --- | --- | --- |
| All volumes | 26.04 | 79.96 |
| Without the smallest | 26.30 | 79.11 |
| Without the largest | 26.74 | 73.72 |

| Value | Source | Arithmetic | Change |
| --- | --- | --- | --- |
| Volume expansion, first order (10⁻⁶/K) | supercell, mesh and strain | 89.34 − 92.82 | −3.48 |
| Volume expansion, first order (10⁻⁶/K) | the two theories | 79.96 − 92.82 | −12.86 |
| Volume expansion, quasi-harmonic over volume (10⁻⁶/K) | the two theories | 92.82 − 79.96 | 12.86 |
| Volume expansion, quasi-harmonic over volume (10⁻⁶/K) | the fit's range | 73.72 − 79.96 | −6.24 |
| Grüneisen parameter, αBV/Cv | supercell, mesh and strain | 1.00 − 1.04 | −0.04 |
| Grüneisen parameter, αBV/Cv | the two theories | −12.86 × 0.0112, which is BV/Cv in 10⁶ K | −0.14 |
| Cp (J/(K mol of atoms)) | supercell, mesh and strain | 20.79 − 20.83 | −0.04 |
| Cp (J/(K mol of atoms)) | the expansion's bar | 2 × 13.32/96.99 × 0.59, which is Cp − Cv; 96.99 is the sum of the principal expansions without their signs | 0.16 |
| Vibrational entropy (J/(K mol of atoms)) | supercell, mesh and strain | 24.93 − 24.93 | 0.00 |
| Static bulk modulus (GPa) | supercell, mesh and strain | 26.74 − 26.72 | 0.02 |
| Bulk modulus, quasi-harmonic over volume (GPa) | the fit's range | 26.74 − 26.04 | 0.70 |

A value's bar is the root of the sum of the squares of its changes, and at least one in the last place that is printed.

### The polymorph's values

| At 300 K | Value | Error bar | The bar covers |
| --- | --- | --- | --- |
| Volume expansion, first order (10⁻⁶/K) | 92.8 | ±13.3 | supercell, mesh and strain; the two theories |
| Volume expansion, quasi-harmonic over volume (10⁻⁶/K) | 80.0 | ±14.3 | the two theories; the fit's range |
| Grüneisen parameter, αBV/Cv | 1.04 | ±0.15 | supercell, mesh and strain; the two theories |
| Cp (J/(K mol of atoms)) | 20.83 | ±0.16 | supercell, mesh and strain; the expansion's bar |
| Vibrational entropy (J/(K mol of atoms)) | 24.93 | ±0.01 | supercell, mesh and strain |
| Static bulk modulus (GPa) | 26.7 | ±0.1 | supercell, mesh and strain |
| Bulk modulus, quasi-harmonic over volume (GPa) | 26.0 | ±0.7 | the fit's range |
| Cp (J/(g K)) | 0.725 | ±0.006 | supercell, mesh and strain; the expansion's bar |
| Debye temperature of the hot limit, from the mean square frequency (K) | 673 | not calculated | nothing |

The linear expansion of S49 at 300 K, to first order and in 10⁻⁶/K, is:

| Run | Along a | Along b | Along c | Least principal value | Middle | Greatest |
| --- | --- | --- | --- | --- | --- | --- |
| Main | 80.2 | −2.1 | 50.8 | −2.1 | 14.5 | 80.4 |
| Repeated with other settings | 75.6 | −0.3 | 44.6 | −0.3 | 14.0 | 75.6 |

As a test, six supercells were drawn from the harmonic phonons' own distribution of displacements, with zero-point motion. This is the rms force that the harmonic constants miss in them, as a share of the whole, at the first of 100, 300 and 600 K where it passes 40%. The test's supercell is smaller than the phonons', and has harmonic constants of its own. A large share need not shift an element's mean frequency much.

| T (K) | All atoms of S49 | F | K | Ca | Ge |
| --- | --- | --- | --- | --- | --- |
| 300 | 38% | 41% | 56% | 49% | 27% |
| 600 | 60% | 63% | 88% | 60% | 36% |

No bar covers anharmonicity beyond the quasi-harmonic level or the functional's error. In S49 60% of the rms force at 600 K isn't harmonic, so its values at that temperature and above are rough. For K in S49 56% of the rms force isn't harmonic at 300 K, so that element's motion is rough from there. No separate long-range electric term is added to the phonons, so the splitting of longitudinal from transverse optical modes is missing at Γ and rough near it. Values above room temperature assume that the phase survives.

Relaxed in the learned potential, S49 has the same structure as S55, with no atom over 0.01 Å from its counterpart. So these values are that one structure's, and can't tell those polymorphs apart.

The route over volume fits a parabola to the phonons' free energy and entropy. On the same volumes, other polynomials give:

| T (K) | Fit | Volume expansion (10⁻⁶/K) | Bulk modulus (GPa) |
| --- | --- | --- | --- |
| 300 | Parabola, as above | 80.0 | 26.0 |
| 300 | Cubic | 85.6 | 24.4 |
| 300 | Quartic | 82.6 | 23.4 |

So these quasi-harmonic values hang on the fit's order, which no bar covers. The higher orders also follow the noise more, so they don't replace the parabola's.

## Thermal conductivity of the lattice of polymorph S49

The phonons here are calculated in the learned interatomic potential that was used for the structure search.

Phonons carry heat in two ways. Each mode travels as a particle until it is scattered, which gives κ = Σ c·v·v·τ/V from its heat capacity c, group velocity v and lifetime τ. Where branches lie closer together than their widths, heat also passes between them like a wave. That second part, the coherence, comes from the terms of the Green–Kubo formula that join two different branches at one wave vector, each weighted by a Lorentzian of their difference in frequency with the sum of their widths. It is negligible in simple crystals, but its share grows with temperature, and it can dominate in large or soft cells. Both need the modes' widths, and so the cubic part of the energy.

### Polymorph S49

The structure (50 atoms in the primitive cell) is at rest in the potential, and its harmonic constants come from a supercell of 3300 atoms.

#### How anharmonic it is

Six supercells were drawn at each temperature from the harmonic phonons' own distribution of displacements, with zero-point motion and without modes under 0.3 THz. The measure is the rms of the force that the harmonic constants miss, over the rms of the whole force. The test's supercell is smaller than the phonons', and has harmonic constants of its own. Perturbation theory is taken here to be rough where that passes 0.4.

| T (K) | All atoms | F | K | Ca | Ge |
| --- | --- | --- | --- | --- | --- |
| 100 | 0.206 | 0.205 | 0.321 | 0.257 | 0.200 |
| 300 | 0.376 | 0.410 | 0.563 | 0.494 | 0.266 |
| 600 | 0.601 | 0.628 | 0.880 | 0.602 | 0.365 |

#### Third-order force constants

Each atom of the primitive cell was moved by ±0.03 Å along each axis, together with each atom within 5.49 Å of it, in a supercell of 200 atoms. That took 90,864 supercells. From the force F on a third atom, Φ = −[F(+,+) − F(+,−) − F(−,+) + F(−,−)]/(4h²), where h is the step. The constants were kept for the 60,422 ordered sets of three atoms, the first in the primitive cell, that all lie within that range of one another. They should not depend on the order of the three, and averaging over the orders changed them by 0.44%. They should also sum to zero over any one atom, since moving the whole crystal costs nothing. The cut-off breaks that rule slightly, and restoring it changed them by 0.44%.

#### Widths

A mode decays into two others, or merges with one, at a rate given by the golden rule, and its width is that rate over 2π. The sum runs over a mesh of 90 wave vectors, of which 32 are distinct, with tetrahedra for the conservation of energy. Natural isotopes add a width that doesn't depend on temperature. Widths here are full widths in THz, and a lifetime is τ = 1/(2π × width). These are the optical modes at Γ. The rule fails for a mode that is wider than its frequency, and overstates the isotopes' width in a flat branch. No separate long-range electric term is added to the phonons, so the splitting of longitudinal from transverse optical modes is missing at Γ and rough near it.

| Mode | THz | Width at 100 K | 300 K | 600 K | From isotopes | Lifetime at 300 K (ps) |
| --- | --- | --- | --- | --- | --- | --- |
| 4 | 0.64 | 0.2127 | overdamped | overdamped | 0.0000 | overdamped |
| 5 | 1.18 | 0.0949 | 0.3083 | 0.6226 | 0.0000 | 0.516 |
| 6 | 1.24 | 0.1511 | 0.4861 | 0.9799 | 0.0001 | 0.327 |
| 7 | 1.41 | 0.2142 | 0.6791 | 1.3666 | 0.0001 | 0.234 |
| 8 | 1.61 | 0.0927 | 0.3004 | 0.6061 | 0.0001 | 0.530 |
| 9 | 1.68 | 0.1009 | 0.3337 | 0.6752 | 0.0002 | 0.477 |
| 10 | 1.80 | 0.2249 | 0.6977 | 1.4011 | 0.0001 | 0.228 |
| 11 | 1.81 | 0.0918 | 0.2979 | 0.6015 | 0.0001 | 0.534 |
| 12 | 2.01 | 0.1410 | 0.4458 | 0.8973 | 0.0000 | 0.357 |
| 13 | 2.06 | 0.1219 | 0.3899 | 0.7860 | 0.0002 | 0.408 |
| 14 | 2.18 | 0.1083 | 0.3401 | 0.6847 | 0.0001 | 0.468 |
| 15 | 2.20 | 0.1830 | 0.5799 | 1.1672 | 0.0003 | 0.274 |
| 16 | 2.24 | 0.1225 | 0.3904 | 0.7872 | 0.0003 | 0.407 |
| 17 | 2.31 | 0.0616 | 0.1975 | 0.3987 | 0.0002 | 0.805 |
| 18 | 2.35 | 0.1200 | 0.3733 | 0.7506 | 0.0001 | 0.426 |
| 19 | 2.47 | 0.1428 | 0.4579 | 0.9234 | 0.0002 | 0.347 |
| 20 | 2.54 | 0.2349 | 0.7272 | 1.4617 | 0.0002 | 0.219 |
| 21 | 2.61 | 0.1105 | 0.3419 | 0.6877 | 0.0002 | 0.465 |
| 22 | 2.64 | 0.1408 | 0.4389 | 0.8826 | 0.0002 | 0.362 |
| 23 | 2.66 | 0.1366 | 0.4257 | 0.8562 | 0.0006 | 0.373 |
| 24 | 2.67 | 0.1883 | 0.5801 | 1.1659 | 0.0003 | 0.274 |
| 25 | 2.86 | 0.0922 | 0.2924 | 0.5900 | 0.0002 | 0.544 |
| 26 | 2.91 | 0.1350 | 0.4154 | 0.8356 | 0.0004 | 0.383 |
| 27 | 2.98 | 0.1816 | 0.5781 | 1.1667 | 0.0001 | 0.275 |
| 28 | 3.04 | 0.1518 | 0.4981 | 1.0113 | 0.0003 | 0.319 |
| 29 | 3.06 | 0.1542 | 0.4851 | 0.9775 | 0.0006 | 0.328 |
| 30 | 3.09 | 0.1073 | 0.3582 | 0.7301 | 0.0002 | 0.444 |
| 31 | 3.16 | 0.1146 | 0.3684 | 0.7469 | 0.0005 | 0.431 |
| 32 | 3.26 | 0.1249 | 0.4007 | 0.8108 | 0.0002 | 0.397 |
| 33 | 3.26 | 0.2036 | 0.6393 | 1.2879 | 0.0003 | 0.249 |
| 34 | 3.48 | 0.2196 | 0.6898 | 1.3912 | 0.0007 | 0.230 |
| 35 | 3.56 | 0.1024 | 0.3368 | 0.6854 | 0.0006 | 0.472 |
| 36 | 3.63 | 0.1422 | 0.4508 | 0.9111 | 0.0004 | 0.353 |
| 37 | 3.68 | 0.2113 | 0.6550 | 1.3197 | 0.0003 | 0.243 |
| 38 | 3.78 | 0.2388 | 0.7653 | 1.5478 | 0.0004 | 0.208 |
| 39 | 3.88 | 0.1475 | 0.4745 | 0.9618 | 0.0007 | 0.335 |
| 40 | 3.89 | 0.2083 | 0.6413 | 1.2902 | 0.0015 | 0.248 |
| 41 | 4.00 | 0.1649 | 0.5249 | 1.0635 | 0.0010 | 0.303 |
| 42 | 4.29 | 0.1633 | 0.5194 | 1.0520 | 0.0001 | 0.306 |
| 43 | 4.42 | 0.2344 | 0.6925 | 1.3862 | 0.0092 | 0.227 |
| 44 | 4.48 | 0.1602 | 0.4996 | 1.0080 | 0.0005 | 0.318 |
| 45 | 4.66 | 0.1514 | 0.4783 | 0.9677 | 0.0016 | 0.332 |
| 46 | 4.86 | 0.1203 | 0.3753 | 0.7573 | 0.0059 | 0.417 |
| 47 | 5.36 | 0.2256 | 0.6927 | 1.3950 | 0.0051 | 0.228 |
| 48 | 5.43 | 0.1773 | 0.5450 | 1.0979 | 0.0094 | 0.287 |
| 49 | 5.65 | 0.2527 | 0.7563 | 1.5187 | 0.0039 | 0.209 |
| 50 | 5.67 | 0.1431 | 0.4456 | 0.9012 | 0.0009 | 0.356 |
| 51 | 5.69 | 0.1619 | 0.5033 | 1.0160 | 0.0078 | 0.311 |
| 52 | 5.91 | 0.1191 | 0.3721 | 0.7519 | 0.0016 | 0.426 |
| 53 | 6.00 | 0.1486 | 0.4496 | 0.9043 | 0.0013 | 0.353 |
| 54 | 6.00 | 0.2022 | 0.6005 | 1.2056 | 0.0018 | 0.264 |
| 55 | 6.03 | 0.1106 | 0.3516 | 0.7124 | 0.0018 | 0.450 |
| 56 | 6.07 | 0.1450 | 0.4505 | 0.9109 | 0.0023 | 0.351 |
| 57 | 6.15 | 0.1312 | 0.3973 | 0.7998 | 0.0024 | 0.398 |
| 58 | 6.29 | 0.0721 | 0.2199 | 0.4440 | 0.0002 | 0.723 |
| 59 | 6.43 | 0.0869 | 0.2694 | 0.5448 | 0.0000 | 0.591 |
| 60 | 6.51 | 0.0845 | 0.2597 | 0.5256 | 0.0003 | 0.612 |
| 61 | 6.56 | 0.1285 | 0.3902 | 0.7873 | 0.0003 | 0.408 |
| 62 | 6.60 | 0.1419 | 0.4339 | 0.8762 | 0.0001 | 0.367 |
| 63 | 6.65 | 0.1589 | 0.4839 | 0.9758 | 0.0011 | 0.328 |
| 64 | 6.77 | 0.1422 | 0.4150 | 0.8326 | 0.0028 | 0.381 |
| 65 | 6.86 | 0.1320 | 0.3981 | 0.8028 | 0.0009 | 0.399 |
| 66 | 6.87 | 0.1147 | 0.3457 | 0.6957 | 0.0002 | 0.460 |
| 67 | 6.93 | 0.0690 | 0.2103 | 0.4247 | 0.0001 | 0.756 |
| 68 | 6.95 | 0.0838 | 0.2400 | 0.4807 | 0.0005 | 0.662 |
| 69 | 7.05 | 0.1125 | 0.3407 | 0.6871 | 0.0011 | 0.466 |
| 70 | 7.11 | 0.1419 | 0.4267 | 0.8598 | 0.0001 | 0.373 |
| 71 | 7.21 | 0.1691 | 0.5199 | 1.0546 | 0.0041 | 0.304 |
| 72 | 7.26 | 0.1672 | 0.5070 | 1.0222 | 0.0042 | 0.311 |
| 73 | 7.30 | 0.1397 | 0.4122 | 0.8284 | 0.0012 | 0.385 |
| 74 | 7.44 | 0.1916 | 0.5757 | 1.1640 | 0.0033 | 0.275 |
| 75 | 7.85 | 0.1814 | 0.5521 | 1.1201 | 0.0270 | 0.275 |
| 76 | 7.94 | 0.2055 | 0.6242 | 1.2643 | 0.0065 | 0.252 |
| 77 | 8.07 | 0.1526 | 0.4859 | 0.9903 | 0.0040 | 0.325 |
| 78 | 8.16 | 0.1810 | 0.5396 | 1.0898 | 0.0112 | 0.289 |
| 79 | 9.29 | 0.0859 | 0.2177 | 0.4295 | 0.0006 | 0.729 |
| 80 | 9.38 | 0.0575 | 0.1551 | 0.3096 | 0.0000 | 1.03 |
| 81 | 9.38 | 0.0725 | 0.1934 | 0.3844 | 0.0000 | 0.823 |
| 82 | 9.53 | 0.0647 | 0.1808 | 0.3627 | 0.0008 | 0.876 |
| 83 | 9.63 | 0.0576 | 0.1577 | 0.3161 | 0.0000 | 1.01 |
| 84 | 9.69 | 0.0733 | 0.1929 | 0.3843 | 0.0020 | 0.817 |
| 85 | 9.69 | 0.0686 | 0.1772 | 0.3509 | 0.0016 | 0.890 |
| 86 | 9.74 | 0.1193 | 0.2984 | 0.5863 | 0.0053 | 0.524 |
| 87 | 9.82 | 0.0655 | 0.1901 | 0.3883 | 0.0019 | 0.829 |
| 88 | 9.86 | 0.0639 | 0.1736 | 0.3493 | 0.0040 | 0.896 |
| 89 | 9.91 | 0.0652 | 0.1755 | 0.3520 | 0.0030 | 0.892 |
| 90 | 9.99 | 0.1103 | 0.2833 | 0.5611 | 0.0004 | 0.561 |
| 91 | 10.01 | 0.0819 | 0.2157 | 0.4312 | 0.0002 | 0.737 |
| 92 | 10.06 | 0.0869 | 0.2264 | 0.4497 | 0.0006 | 0.701 |
| 93 | 10.07 | 0.0671 | 0.1842 | 0.3693 | 0.0005 | 0.861 |
| 94 | 10.15 | 0.0965 | 0.2471 | 0.4907 | 0.0008 | 0.642 |
| 95 | 10.23 | 0.0791 | 0.2019 | 0.3994 | 0.0009 | 0.785 |
| 96 | 10.35 | 0.0785 | 0.1988 | 0.3920 | 0.0015 | 0.795 |
| 97 | 10.49 | 0.0740 | 0.1895 | 0.3749 | 0.0163 | 0.773 |
| 98 | 10.52 | 0.0640 | 0.1722 | 0.3427 | 0.0126 | 0.861 |
| 99 | 10.56 | 0.0704 | 0.1909 | 0.3816 | 0.0011 | 0.829 |
| 100 | 10.77 | 0.0875 | 0.2236 | 0.4415 | 0.0057 | 0.694 |
| 101 | 10.89 | 0.1115 | 0.3019 | 0.6006 | 0.0082 | 0.513 |
| 102 | 10.91 | 0.0565 | 0.1560 | 0.3122 | 0.0011 | 1.01 |
| 103 | 11.06 | 0.1068 | 0.2777 | 0.5504 | 0.0102 | 0.553 |
| 104 | 11.07 | 0.0813 | 0.2150 | 0.4270 | 0.0098 | 0.708 |
| 105 | 11.22 | 0.1433 | 0.3623 | 0.7141 | 0.0056 | 0.433 |
| 106 | 11.25 | 0.0942 | 0.2403 | 0.4749 | 0.0018 | 0.657 |
| 107 | 11.46 | 0.1011 | 0.2661 | 0.5275 | 0.0019 | 0.594 |
| 108 | 11.53 | 0.1209 | 0.3203 | 0.6390 | 0.0145 | 0.475 |
| 109 | 11.84 | 0.1379 | 0.3542 | 0.7020 | 0.0112 | 0.436 |
| 110 | 11.87 | 0.1007 | 0.2694 | 0.5362 | 0.0197 | 0.551 |
| 111 | 11.98 | 0.1454 | 0.3564 | 0.7012 | 0.0062 | 0.439 |
| 112 | 12.10 | 0.1532 | 0.3975 | 0.7889 | 0.0000 | 0.400 |
| 113 | 12.55 | 0.1745 | 0.4231 | 0.8308 | 0.0079 | 0.369 |
| 114 | 12.60 | 0.2141 | 0.5030 | 0.9827 | 0.0053 | 0.313 |
| 115 | 14.34 | 0.1739 | 0.4497 | 0.8966 | 0.0000 | 0.354 |
| 116 | 14.51 | 0.1255 | 0.3218 | 0.6410 | 0.0000 | 0.494 |
| 117 | 14.60 | 0.1018 | 0.2685 | 0.5364 | 0.0000 | 0.593 |
| 118 | 14.70 | 0.1002 | 0.3070 | 0.6284 | 0.0000 | 0.518 |
| 119 | 14.90 | 0.0883 | 0.2660 | 0.5458 | 0.0001 | 0.598 |
| 120 | 15.02 | 0.1461 | 0.4181 | 0.8443 | 0.0000 | 0.381 |
| 121 | 15.09 | 0.1379 | 0.3786 | 0.7648 | 0.0000 | 0.420 |
| 122 | 15.45 | 0.0778 | 0.2356 | 0.4836 | 0.0001 | 0.675 |
| 123 | 15.58 | 0.1406 | 0.3857 | 0.7747 | 0.0000 | 0.413 |
| 124 | 15.67 | 0.1040 | 0.3100 | 0.6334 | 0.0000 | 0.513 |
| 125 | 15.82 | 0.1368 | 0.3571 | 0.7115 | 0.0000 | 0.446 |
| 126 | 16.09 | 0.1362 | 0.3711 | 0.7451 | 0.0003 | 0.428 |
| 127 | 17.23 | 0.2165 | 0.5282 | 1.0300 | 0.0000 | 0.301 |
| 128 | 17.61 | 0.1647 | 0.3831 | 0.7395 | 0.0197 | 0.395 |
| 129 | 17.84 | 0.1642 | 0.3636 | 0.6953 | 0.0599 | 0.376 |
| 130 | 18.09 | 0.1480 | 0.3372 | 0.6486 | 0.0028 | 0.468 |
| 131 | 18.29 | 0.1195 | 0.2579 | 0.4908 | 0.0000 | 0.617 |
| 132 | 18.35 | 0.1677 | 0.3806 | 0.7320 | 0.0163 | 0.401 |
| 133 | 18.50 | 0.1405 | 0.3096 | 0.5917 | 0.0072 | 0.502 |
| 134 | 18.57 | 0.1592 | 0.3639 | 0.6995 | 0.0168 | 0.418 |
| 135 | 18.58 | 0.1800 | 0.4030 | 0.7726 | 0.0194 | 0.377 |
| 136 | 18.95 | 0.1530 | 0.3320 | 0.6320 | 0.0065 | 0.470 |
| 137 | 19.11 | 0.1679 | 0.3756 | 0.7188 | 0.0001 | 0.424 |
| 138 | 19.28 | 0.1523 | 0.3152 | 0.5937 | 0.0041 | 0.498 |
| 139 | 19.34 | 0.0886 | 0.2080 | 0.4015 | 0.0499 | 0.617 |
| 140 | 19.49 | 0.1301 | 0.2552 | 0.4752 | 0.0107 | 0.598 |
| 141 | 19.52 | 0.1101 | 0.2313 | 0.4367 | 0.0173 | 0.640 |
| 142 | 19.80 | 0.1053 | 0.2162 | 0.4064 | 0.0035 | 0.724 |
| 143 | 19.85 | 0.0931 | 0.1833 | 0.3420 | 0.0079 | 0.833 |
| 144 | 19.86 | 0.1045 | 0.2134 | 0.4006 | 0.0069 | 0.722 |
| 145 | 19.97 | 0.1159 | 0.2543 | 0.4838 | 0.0031 | 0.618 |
| 146 | 20.02 | 0.1082 | 0.2285 | 0.4317 | 0.0071 | 0.676 |
| 147 | 20.34 | 0.1246 | 0.2830 | 0.5416 | 0.0014 | 0.560 |
| 148 | 20.45 | 0.1062 | 0.2310 | 0.4377 | 0.0092 | 0.663 |
| 149 | 21.19 | 0.1414 | 0.2680 | 0.4931 | 0.0164 | 0.560 |
| 150 | 21.31 | 0.1152 | 0.2129 | 0.3895 | 0.0258 | 0.667 |

Over the whole mesh at 300 K, with the branches numbered by frequency and the means weighted by heat capacity:

| Branch | Mean THz | Heat capacity (kJ/(m³ K)) | Mean speed (km/s) | Mean width (THz) | Particle conductivity (mW/(m K)) |
| --- | --- | --- | --- | --- | --- |
| 1 | 0.72 | 19.3 | 1.059 | 0.3108 | 11.1 |
| 2 | 0.90 | 19.3 | 1.054 | 0.3244 | 8.2 |
| 3 | 1.06 | 19.3 | 0.958 | 0.3302 | 8.3 |
| 4 | 1.23 | 19.5 | 0.708 | 0.3442 | 2.8 |
| 5 | 1.34 | 19.5 | 0.493 | 0.3734 | 0.9 |
| 6 | 1.44 | 19.5 | 0.485 | 0.3654 | 1.0 |
| 7 | 1.54 | 19.5 | 0.500 | 0.3569 | 1.1 |
| 8 | 1.62 | 19.5 | 0.464 | 0.3753 | 0.8 |
| 9 | 1.69 | 19.5 | 0.372 | 0.3329 | 0.7 |
| 10 | 1.77 | 19.5 | 0.324 | 0.3570 | 0.5 |
| 11 | 1.85 | 19.4 | 0.350 | 0.3788 | 0.5 |
| 12 | 1.92 | 19.4 | 0.357 | 0.3641 | 0.5 |
| 13 | 1.98 | 19.4 | 0.398 | 0.3831 | 0.6 |
| 14 | 2.05 | 19.4 | 0.346 | 0.3873 | 0.4 |
| 15 | 2.11 | 19.4 | 0.433 | 0.3779 | 0.6 |
| 16 | 2.18 | 19.4 | 0.406 | 0.3906 | 0.6 |
| 17 | 2.23 | 19.4 | 0.342 | 0.4103 | 0.4 |
| 18 | 2.31 | 19.4 | 0.394 | 0.3895 | 0.6 |
| 19 | 2.38 | 19.4 | 0.353 | 0.4339 | 0.4 |
| 20 | 2.45 | 19.3 | 0.404 | 0.3952 | 0.6 |
| 21 | 2.52 | 19.3 | 0.344 | 0.4028 | 0.4 |
| 22 | 2.58 | 19.3 | 0.356 | 0.3902 | 0.4 |
| 23 | 2.65 | 19.3 | 0.343 | 0.4244 | 0.4 |
| 24 | 2.71 | 19.3 | 0.329 | 0.4275 | 0.3 |
| 25 | 2.77 | 19.3 | 0.328 | 0.4088 | 0.4 |
| 26 | 2.84 | 19.3 | 0.454 | 0.4835 | 0.6 |
| 27 | 2.89 | 19.2 | 0.353 | 0.4340 | 0.3 |
| 28 | 2.96 | 19.2 | 0.409 | 0.5470 | 0.4 |
| 29 | 3.05 | 19.2 | 0.383 | 0.4990 | 0.4 |
| 30 | 3.15 | 19.2 | 0.485 | 0.4878 | 0.6 |
| 31 | 3.24 | 19.2 | 0.335 | 0.5041 | 0.3 |
| 32 | 3.31 | 19.1 | 0.436 | 0.5568 | 0.5 |
| 33 | 3.38 | 19.1 | 0.426 | 0.5489 | 0.5 |
| 34 | 3.47 | 19.1 | 0.441 | 0.5027 | 0.5 |
| 35 | 3.54 | 19.1 | 0.469 | 0.4740 | 0.6 |
| 36 | 3.63 | 19.0 | 0.397 | 0.4989 | 0.4 |
| 37 | 3.71 | 19.0 | 0.459 | 0.5657 | 0.5 |
| 38 | 3.79 | 19.0 | 0.383 | 0.5593 | 0.3 |
| 39 | 3.90 | 19.0 | 0.405 | 0.5576 | 0.4 |
| 40 | 4.00 | 18.9 | 0.348 | 0.6887 | 0.2 |
| 41 | 4.11 | 18.9 | 0.366 | 0.6947 | 0.2 |
| 42 | 4.22 | 18.9 | 0.298 | 0.6039 | 0.2 |
| 43 | 4.41 | 18.8 | 0.314 | 0.5488 | 0.2 |
| 44 | 4.55 | 18.7 | 0.375 | 0.5317 | 0.3 |
| 45 | 4.72 | 18.7 | 0.437 | 0.4995 | 0.5 |
| 46 | 4.86 | 18.6 | 0.280 | 0.4582 | 0.2 |
| 47 | 5.30 | 18.5 | 0.416 | 0.6815 | 0.3 |
| 48 | 5.41 | 18.4 | 0.302 | 0.6179 | 0.2 |
| 49 | 5.62 | 18.3 | 0.240 | 0.6346 | 0.1 |
| 50 | 5.71 | 18.3 | 0.206 | 0.5341 | 0.1 |
| 51 | 5.78 | 18.2 | 0.255 | 0.4577 | 0.2 |
| 52 | 5.87 | 18.2 | 0.233 | 0.4683 | 0.1 |
| 53 | 5.95 | 18.2 | 0.303 | 0.4403 | 0.2 |
| 54 | 6.05 | 18.1 | 0.333 | 0.4526 | 0.3 |
| 55 | 6.14 | 18.1 | 0.341 | 0.4219 | 0.3 |
| 56 | 6.22 | 18.0 | 0.259 | 0.3817 | 0.2 |
| 57 | 6.30 | 18.0 | 0.215 | 0.2901 | 0.2 |
| 58 | 6.38 | 18.0 | 0.244 | 0.3060 | 0.2 |
| 59 | 6.47 | 17.9 | 0.215 | 0.3343 | 0.2 |
| 60 | 6.53 | 17.9 | 0.207 | 0.3339 | 0.1 |
| 61 | 6.59 | 17.9 | 0.194 | 0.3973 | 0.1 |
| 62 | 6.64 | 17.8 | 0.206 | 0.4409 | 0.1 |
| 63 | 6.70 | 17.8 | 0.200 | 0.4342 | 0.1 |
| 64 | 6.75 | 17.8 | 0.244 | 0.4008 | 0.2 |
| 65 | 6.84 | 17.7 | 0.244 | 0.3469 | 0.2 |
| 66 | 6.90 | 17.7 | 0.205 | 0.3255 | 0.1 |
| 67 | 6.96 | 17.7 | 0.224 | 0.3575 | 0.2 |
| 68 | 7.01 | 17.7 | 0.253 | 0.3443 | 0.2 |
| 69 | 7.05 | 17.6 | 0.201 | 0.3450 | 0.1 |
| 70 | 7.14 | 17.6 | 0.247 | 0.4443 | 0.2 |
| 71 | 7.21 | 17.6 | 0.280 | 0.4278 | 0.2 |
| 72 | 7.27 | 17.5 | 0.221 | 0.4225 | 0.1 |
| 73 | 7.35 | 17.5 | 0.288 | 0.4788 | 0.2 |
| 74 | 7.49 | 17.4 | 0.285 | 0.5100 | 0.2 |
| 75 | 7.82 | 17.2 | 0.291 | 0.5561 | 0.2 |
| 76 | 7.93 | 17.2 | 0.248 | 0.5634 | 0.1 |
| 77 | 8.08 | 17.1 | 0.445 | 0.5604 | 0.4 |
| 78 | 8.24 | 17.0 | 0.676 | 0.6301 | 0.9 |
| 79 | 9.27 | 16.4 | 0.088 | 0.1807 | 0.0 |
| 80 | 9.34 | 16.3 | 0.125 | 0.1766 | 0.1 |
| 81 | 9.43 | 16.3 | 0.105 | 0.1454 | 0.1 |
| 82 | 9.52 | 16.2 | 0.163 | 0.1940 | 0.2 |
| 83 | 9.60 | 16.2 | 0.110 | 0.1673 | 0.1 |
| 84 | 9.68 | 16.1 | 0.141 | 0.1888 | 0.1 |
| 85 | 9.74 | 16.1 | 0.130 | 0.2066 | 0.1 |
| 86 | 9.78 | 16.0 | 0.140 | 0.2546 | 0.1 |
| 87 | 9.83 | 16.0 | 0.166 | 0.2422 | 0.1 |
| 88 | 9.86 | 16.0 | 0.177 | 0.2149 | 0.1 |
| 89 | 9.92 | 15.9 | 0.171 | 0.2065 | 0.1 |
| 90 | 9.97 | 15.9 | 0.181 | 0.1967 | 0.2 |
| 91 | 10.03 | 15.9 | 0.136 | 0.2260 | 0.1 |
| 92 | 10.09 | 15.8 | 0.214 | 0.2178 | 0.2 |
| 93 | 10.14 | 15.8 | 0.210 | 0.2206 | 0.2 |
| 94 | 10.21 | 15.8 | 0.199 | 0.2626 | 0.2 |
| 95 | 10.33 | 15.7 | 0.164 | 0.2149 | 0.1 |
| 96 | 10.40 | 15.6 | 0.213 | 0.2516 | 0.2 |
| 97 | 10.51 | 15.6 | 0.194 | 0.2006 | 0.2 |
| 98 | 10.60 | 15.5 | 0.240 | 0.2269 | 0.3 |
| 99 | 10.70 | 15.4 | 0.309 | 0.2310 | 0.4 |
| 100 | 10.80 | 15.4 | 0.295 | 0.2346 | 0.4 |
| 101 | 10.87 | 15.3 | 0.272 | 0.2647 | 0.3 |
| 102 | 10.97 | 15.2 | 0.327 | 0.2571 | 0.5 |
| 103 | 11.06 | 15.2 | 0.291 | 0.2516 | 0.3 |
| 104 | 11.19 | 15.1 | 0.369 | 0.2927 | 0.5 |
| 105 | 11.32 | 15.0 | 0.289 | 0.2742 | 0.4 |
| 106 | 11.42 | 14.9 | 0.325 | 0.2909 | 0.4 |
| 107 | 11.52 | 14.9 | 0.261 | 0.3007 | 0.2 |
| 108 | 11.63 | 14.8 | 0.430 | 0.2945 | 0.6 |
| 109 | 11.75 | 14.7 | 0.326 | 0.3138 | 0.3 |
| 110 | 11.86 | 14.6 | 0.282 | 0.2814 | 0.3 |
| 111 | 11.95 | 14.6 | 0.244 | 0.2888 | 0.2 |
| 112 | 12.21 | 14.4 | 0.291 | 0.4453 | 0.2 |
| 113 | 12.58 | 14.1 | 0.278 | 0.4539 | 0.2 |
| 114 | 12.81 | 14.0 | 0.394 | 0.4701 | 0.3 |
| 115 | 14.40 | 12.8 | 0.184 | 0.3992 | 0.1 |
| 116 | 14.51 | 12.7 | 0.255 | 0.3287 | 0.2 |
| 117 | 14.59 | 12.7 | 0.168 | 0.3317 | 0.1 |
| 118 | 14.65 | 12.6 | 0.160 | 0.3306 | 0.1 |
| 119 | 14.89 | 12.5 | 0.247 | 0.3217 | 0.2 |
| 120 | 14.99 | 12.4 | 0.172 | 0.3889 | 0.1 |
| 121 | 15.23 | 12.2 | 0.330 | 0.3062 | 0.3 |
| 122 | 15.38 | 12.1 | 0.339 | 0.2824 | 0.3 |
| 123 | 15.62 | 11.9 | 0.250 | 0.3394 | 0.1 |
| 124 | 15.74 | 11.8 | 0.264 | 0.3633 | 0.1 |
| 125 | 15.89 | 11.7 | 0.392 | 0.3232 | 0.3 |
| 126 | 16.10 | 11.6 | 0.361 | 0.3599 | 0.3 |
| 127 | 17.35 | 10.7 | 0.359 | 0.5351 | 0.2 |
| 128 | 17.69 | 10.5 | 0.284 | 0.4078 | 0.2 |
| 129 | 17.82 | 10.4 | 0.279 | 0.4458 | 0.1 |
| 130 | 17.99 | 10.2 | 0.425 | 0.3648 | 0.3 |
| 131 | 18.37 | 10.0 | 0.249 | 0.3244 | 0.1 |
| 132 | 18.44 | 9.9 | 0.216 | 0.3604 | 0.1 |
| 133 | 18.53 | 9.9 | 0.231 | 0.3862 | 0.1 |
| 134 | 18.62 | 9.8 | 0.225 | 0.3655 | 0.1 |
| 135 | 18.78 | 9.7 | 0.409 | 0.3390 | 0.3 |
| 136 | 18.98 | 9.6 | 0.495 | 0.3489 | 0.5 |
| 137 | 19.23 | 9.4 | 0.349 | 0.3262 | 0.3 |
| 138 | 19.33 | 9.3 | 0.195 | 0.3187 | 0.1 |
| 139 | 19.43 | 9.3 | 0.171 | 0.2698 | 0.1 |
| 140 | 19.50 | 9.2 | 0.204 | 0.2725 | 0.1 |
| 141 | 19.66 | 9.1 | 0.327 | 0.2520 | 0.3 |
| 142 | 19.75 | 9.1 | 0.191 | 0.2403 | 0.1 |
| 143 | 19.85 | 9.0 | 0.225 | 0.2522 | 0.1 |
| 144 | 19.91 | 8.9 | 0.225 | 0.2374 | 0.1 |
| 145 | 20.04 | 8.9 | 0.431 | 0.2489 | 0.4 |
| 146 | 20.19 | 8.8 | 0.521 | 0.2495 | 0.9 |
| 147 | 20.51 | 8.6 | 0.597 | 0.3048 | 0.9 |
| 148 | 20.70 | 8.4 | 0.746 | 0.3397 | 1.2 |
| 149 | 21.25 | 8.1 | 0.461 | 0.2500 | 0.5 |
| 150 | 21.46 | 8.0 | 0.581 | 0.2802 | 1.0 |

The heat capacity comes to 2.38 MJ/(m³ K), and the last column to 0.0758 W/(m K). The mean mode moves at 0.33 km/s and has a width of 0.38 THz, against a mean spacing between branches of 21.78/150 = 0.15 THz. Weighted by the particle conductivity, the median speed is 0.84 km/s, the median lifetime 0.55 ps and the median mean free path 0.38 nm.

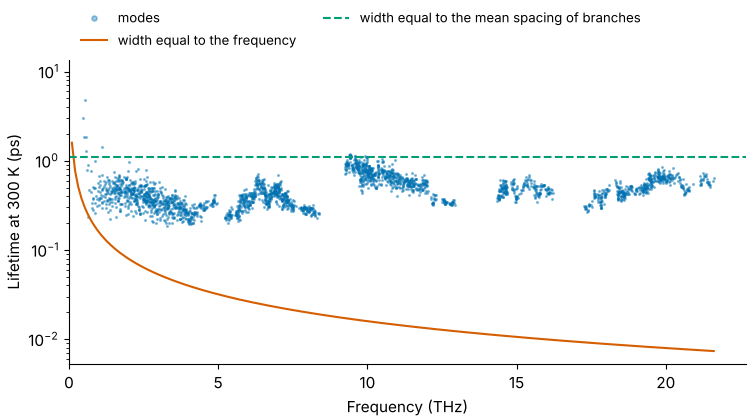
The lifetimes at 300 K of 2,500 modes of S49, picked at random from the mesh's distinct wave vectors. Modes below the dashed line overlap their neighbours, as do some above it where branches crowd. Below the solid line a mode would hardly oscillate, and 1 of those drawn lies there.

#### The conductivity

Conductivities are in W/(m K). x, y and z are the Cartesian axes in which the conventional cell's unit vectors are a = (−0.016, 0.011, 1.000), b = (0.567, 0.824, 0.000), c = (−0.576, 0.396, −0.715).

| T (K) | xx | yy | zz | yz | xz | xy | Mean as particles | Mean between branches | Mean in total | Width ÷ frequency, capped at 100%, mean by heat capacity |
| --- | --- | --- | --- | --- | --- | --- | --- | --- | --- | --- |
| 50 | 0.514 | 0.399 | 0.485 | −0.018 | 0.026 | −0.150 | 0.322 | 0.144 | 0.466 | 2.7% |
| 100 | 0.510 | 0.424 | 0.449 | −0.012 | 0.018 | −0.113 | 0.169 | 0.292 | 0.461 | 4.5% |
| 150 | 0.552 | 0.473 | 0.486 | −0.012 | 0.017 | −0.103 | 0.123 | 0.380 | 0.504 | 5.8% |
| 200 | 0.588 | 0.514 | 0.523 | −0.012 | 0.018 | −0.097 | 0.101 | 0.441 | 0.541 | 6.9% |
| 300 | 0.638 | 0.569 | 0.576 | −0.014 | 0.020 | −0.090 | 0.076 | 0.519 | 0.595 | 9.3% |
| 400 | 0.669 | 0.604 | 0.610 | −0.014 | 0.021 | −0.084 | 0.061 | 0.567 | 0.628 | 11.8% |
| 500 | 0.689 | 0.629 | 0.633 | −0.014 | 0.021 | −0.079 | 0.051 | 0.600 | 0.650 | 14.3% |
| 600 | 0.705 | 0.647 | 0.651 | −0.014 | 0.021 | −0.075 | 0.043 | 0.625 | 0.668 | 16.8% |
| 750 | 0.723 | 0.670 | 0.673 | −0.014 | 0.020 | −0.070 | 0.035 | 0.653 | 0.689 | 20.6% |
| 900 | 0.738 | 0.688 | 0.692 | −0.013 | 0.018 | −0.065 | 0.030 | 0.676 | 0.706 | 24.3% |

At 300 K the principal values are 0.508, 0.572 and 0.705, and the terms between branches give 87% of the mean. From 300 to 600 K the mean goes as T to the power 0.17, where particles with a classical heat capacity would give −1. The value at 50 K hangs on few modes, and is the least sure.

With the heat capacity C, the mean conductivity gives the diffusivity κ/C, which sets how fast a change of temperature spreads, and the effusivity √(κC), which sets how much heat a surface takes up.

| T (K) | κ (W/(m K)) | C (MJ/(m³ K)) | Diffusivity (mm²/s) | Effusivity (W √s/(m² K)) |
| --- | --- | --- | --- | --- |
| 100 | 0.461 | 1.19 | 0.389 | 740 |
| 300 | 0.595 | 2.38 | 0.250 | 1190 |
| 600 | 0.668 | 2.77 | 0.241 | 1360 |

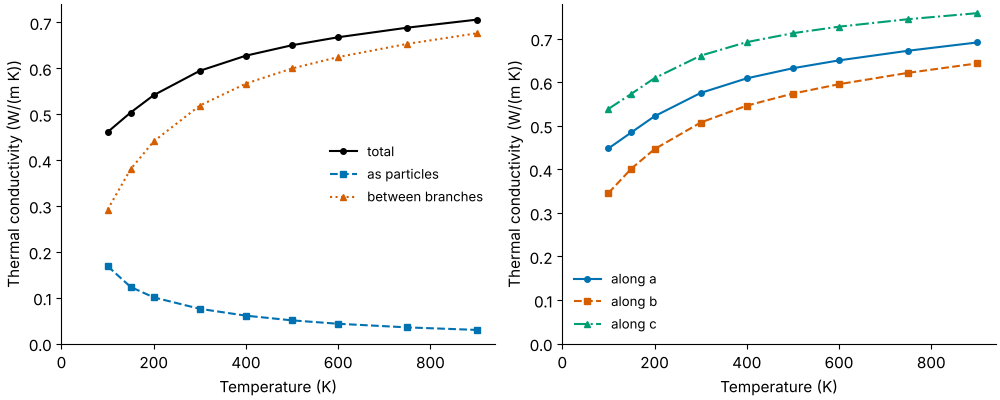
The lattice's thermal conductivity of S49, from the first run (on a mesh, with Lorentzian lines), as the mean over directions with its two parts (left), and in total along the conventional cell's axes (right).

#### Which phonons carry it

| Frequency (THz) | Particle conductivity at 300 K (mW/(m K)) |
| --- | --- |
| 0.00 to 1.09 | 26.9 |
| 1.09 to 2.17 | 11.4 |
| 2.17 to 3.26 | 6.8 |
| 3.26 to 4.35 | 4.3 |
| 4.35 to 5.43 | 1.7 |
| 5.43 to 6.52 | 2.3 |
| 6.52 to 7.61 | 2.5 |
| 7.61 to 8.69 | 1.6 |
| 8.69 to 9.78 | 0.7 |
| 9.78 to 10.87 | 3.1 |
| 10.87 to 11.95 | 3.9 |
| 11.95 to 13.04 | 0.8 |
| 13.04 to 14.13 | 0.0 |
| 14.13 to 15.22 | 0.7 |
| 15.22 to 16.30 | 1.4 |
| 16.30 to 17.39 | 0.1 |
| 17.39 to 18.48 | 0.8 |
| 18.48 to 19.56 | 1.4 |
| 19.56 to 20.65 | 3.0 |
| 20.65 to 21.74 | 2.6 |

| Mean free path up to (nm) | Share of the particle conductivity |
| --- | --- |
| 0.060 | 0.7% |
| 0.12 | 8.6% |
| 0.24 | 33.1% |
| 0.48 | 56.2% |
| 0.96 | 68.6% |
| 1.9 | 74.6% |
| 3.9 | 81.8% |
| 7.7 | 95.7% |

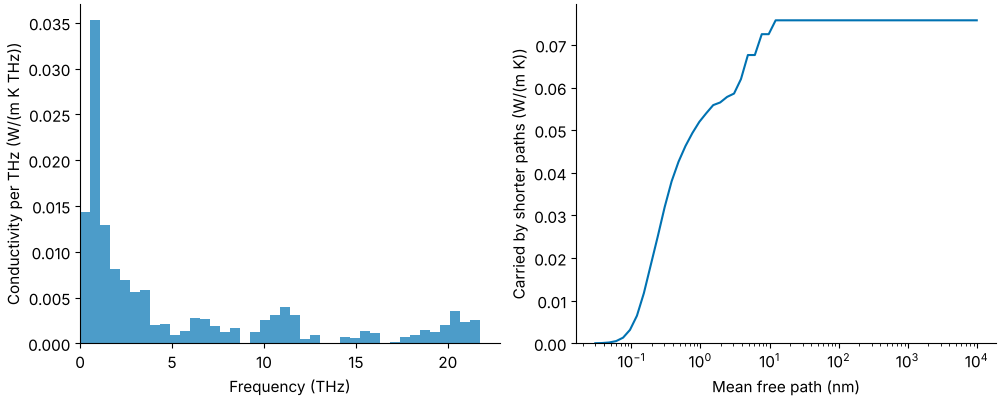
Which phonons of S49 carry the particle part of the conductivity at 300 K, by frequency (left) and accumulated over mean free path (right). Half of it comes from under 2.1 THz, and half from paths shorter than 0.38 nm.

Walls a distance L apart add a rate of about v/L to each mode. This is the mean conductivity with them, taking the terms between branches as unchanged, beside that of an isotopically pure crystal.

| T (K) | Large crystal | L = 10 nm | L = 30 nm | L = 100 nm | L = 1,000 nm | No isotopes |
| --- | --- | --- | --- | --- | --- | --- |
| 100 | 0.461 | 0.411 | 0.434 | 0.450 | 0.460 | 0.462 |
| 300 | 0.595 | 0.586 | 0.591 | 0.593 | 0.594 | 0.595 |
| 600 | 0.668 | 0.665 | 0.667 | 0.667 | 0.668 | 0.668 |

#### Convergence

At 300 K, as means over directions in W/(m K):

| Run | Wave vectors | Range of the constants (Å) | As particles | Between branches | Total |
| --- | --- | --- | --- | --- | --- |
| Main | 90 | 5.49 | 0.076 | 0.519 | 0.595 |
| Coarser mesh | 36 | 5.49 | 0.061 | 0.514 | 0.576 |
| Coarser mesh and shorter range | 36 | 4.50 | 0.063 | 0.514 | 0.578 |

The runs' differences give an error bar on the mean at 300 K. Where the finer mesh gives more, what a mesh misses is taken to go as its spacing.

| Source | Arithmetic | Change (W/(m K)) |
| --- | --- | --- |
| Mesh, carried on to an endless one | (0.595 − 0.576)/(∛(90/36) − 1) | 0.053 |
| Range of the constants | 0.578 − 0.576 | 0.002 |

The root of the sum of their squares is 0.053 W/(m K).

A finite mesh misses the longest sound waves, and relaxation times treat collisions that keep the crystal momentum as if they resisted the flow. Both tend to make the value too low, and leaving out four-phonon scattering and defects makes it too high.

### The polymorph's values

At 300 K the mean is 0.59 ± 0.05 W/(m K). That bar is the mean's alone, and covers the mesh and the range of the third-order constants, but those constants weren't tested against DFT for S49. It doesn't cover the harmonic supercell's size, four-phonon scattering, the shift of frequencies with temperature or defects, which may matter more.

At 300 K S49 conducts 0.576, 0.508 and 0.661 W/(m K) along its conventional axes a, b and c. Half of its particle part comes from mean free paths under 0.38 nm, and grains of 30 nm would bring the mean down to 0.591 W/(m K).

In S49 the modes' widths at 300 K average 9% of their frequencies, counting none as over 100%, and modes wider than their frequency hold 0.0% of the heat capacity. The theory takes the widths to be small, so the value is far rougher than its bar. In S49 60% of the rms force at 600 K isn't harmonic, so its values at that temperature and above are rough. For K in S49 56% of the rms force isn't harmonic at 300 K, so that element's motion is rough from there. No separate long-range electric term is added to the phonons, so the splitting of longitudinal from transverse optical modes is missing at Γ and rough near it. The values are for a perfect crystal, and assume that the phase survives at each temperature.

Relaxed in the learned potential, S49 has the same structure as S55, with no atom over 0.01 Å from its counterpart. So these values are that one structure's, and can't tell those polymorphs apart.

The terms between branches here have Lorentzian lines, which overstate the pairs of modes that lie far apart in frequency. A rough test took the modes as damped oscillators instead, with 16 wave vectors, a small supercell and the widths found before. At 300 K it lowers the mean conductivity of S49 by 13%, or 14% in the worst direction. So the values with Lorentzians are probably too high by about that much, which their bars don't cover.

## Inelastic neutron scattering of polymorph S49

The phonons here are calculated in the learned interatomic potential that was used for the structure search.

A neutron that creates a phonon loses that phonon's energy, so the scattering at each momentum transfer Q maps the spectrum. For one mode of angular frequency ω and eigenvector e, the strength is |Σ b·exp(−Q·U·Q/2)·(Q·e)/√m|²·(n + 1)·ħ/(2ω). Σ runs over the primitive cell's N atoms, b is the natural element's coherent scattering length in pymatgen's table, U the atom's mean square displacement, m its mass and n the mode's occupation. The dynamical matrix is taken at Q with the atoms' positions in its phases, so e already holds the phase factor through which the atoms interfere. S(Q, E) is the sum of the strengths in an energy bin, averaged over the directions of Q, and divided by N and by the bin's width. Modes under 0.1 THz are left out.

### Polymorph S49

The phonons are the learned potential's, from a supercell of 3300 atoms. In each of 40 shells of Q, 0.25 1/Å thick, 100 vectors were drawn at random. The table gives S(Q, E) in thousandths of fm² per meV and atom, averaged over ranges of Q in 1/Å. Empty rows are skipped. Below the optical modes the scattering comes from few of the vectors, and is the least sure. Warming fills the low modes, but its thermal factor also weakens every one-phonon line, so the warm spectrum can lie under the cold one at high energies.

| Energy (meV) | 20 K, Q 0 to 2 | 20 K, Q 2 to 4 | 20 K, Q 4 to 6 | 20 K, Q 6 to 8 | 20 K, Q 8 to 10 | 300 K, Q 2 to 10 |
| --- | --- | --- | --- | --- | --- | --- |
| 0.0 to 2.3 | 1.2 | 14.3 | 46.4 | 58.0 | 62.0 | 215.6 |
| 2.3 to 4.7 | 4.2 | 51.9 | 139.3 | 219.5 | 318.1 | 471.9 |
| 4.7 to 7.0 | 4.8 | 65.1 | 164.1 | 252.9 | 368.8 | 372.9 |
| 7.0 to 9.4 | 5.8 | 72.6 | 183.6 | 285.4 | 400.7 | 325.4 |
| 9.4 to 11.7 | 5.1 | 57.1 | 140.6 | 235.1 | 323.0 | 222.7 |
| 11.7 to 14.0 | 3.7 | 41.2 | 103.6 | 167.1 | 234.9 | 142.5 |
| 14.0 to 16.4 | 3.3 | 30.3 | 74.5 | 124.5 | 167.4 | 94.6 |
| 16.4 to 18.7 | 1.7 | 14.2 | 36.5 | 59.6 | 89.1 | 41.7 |
| 18.7 to 21.1 | 0.8 | 6.5 | 15.6 | 24.8 | 36.4 | 15.9 |
| 21.1 to 23.4 | 0.7 | 5.9 | 14.8 | 25.3 | 35.9 | 15.1 |
| 23.4 to 25.8 | 1.7 | 16.4 | 38.9 | 65.8 | 92.5 | 35.4 |
| 25.8 to 28.1 | 2.4 | 23.5 | 58.1 | 100.6 | 139.2 | 46.5 |
| 28.1 to 30.4 | 2.7 | 23.0 | 55.2 | 98.2 | 134.9 | 44.1 |
| 30.4 to 32.8 | 0.8 | 5.5 | 14.4 | 24.6 | 35.2 | 11.6 |
| 32.8 to 35.1 | 0.7 | 4.5 | 10.9 | 18.9 | 28.6 | 9.4 |
| 35.1 to 37.5 | 0.0 | 0.1 | 0.1 | 0.3 | 0.2 | 0.1 |
| 37.5 to 39.8 | 2.0 | 9.7 | 27.2 | 46.4 | 66.3 | 18.1 |
| 39.8 to 42.1 | 4.5 | 18.9 | 50.4 | 92.5 | 125.5 | 33.0 |
| 42.1 to 44.5 | 2.0 | 10.0 | 26.0 | 49.6 | 66.2 | 18.2 |
| 44.5 to 46.8 | 1.3 | 8.5 | 22.6 | 43.3 | 56.3 | 16.8 |
| 46.8 to 49.2 | 1.1 | 7.7 | 20.5 | 37.8 | 51.2 | 15.0 |
| 49.2 to 51.5 | 0.5 | 2.9 | 8.1 | 15.3 | 21.4 | 6.1 |
| 51.5 to 53.9 | 0.6 | 2.6 | 8.0 | 15.0 | 19.8 | 6.5 |
| 58.5 to 60.9 | 0.4 | 6.2 | 15.4 | 26.0 | 36.8 | 11.6 |
| 60.9 to 63.2 | 0.3 | 4.3 | 10.7 | 17.5 | 27.9 | 8.0 |
| 63.2 to 65.6 | 0.4 | 5.2 | 11.6 | 19.9 | 29.1 | 8.6 |
| 65.6 to 67.9 | 0.2 | 2.4 | 5.8 | 10.0 | 14.1 | 4.1 |
| 70.2 to 72.6 | 0.2 | 1.2 | 2.9 | 5.1 | 8.2 | 2.3 |
| 72.6 to 74.9 | 0.7 | 3.5 | 8.5 | 14.5 | 22.9 | 6.6 |
| 74.9 to 77.3 | 1.0 | 4.5 | 10.5 | 19.2 | 30.0 | 8.4 |
| 77.3 to 79.6 | 0.6 | 2.9 | 7.2 | 12.7 | 20.2 | 5.5 |
| 79.6 to 82.0 | 1.6 | 5.4 | 13.8 | 25.8 | 39.1 | 10.1 |
| 82.0 to 84.3 | 1.2 | 3.9 | 9.7 | 18.0 | 26.8 | 6.9 |
| 84.3 to 86.6 | 0.4 | 1.9 | 4.4 | 8.0 | 12.9 | 3.3 |
| 86.6 to 89.0 | 0.4 | 1.8 | 4.4 | 7.9 | 10.8 | 2.9 |
| 89.0 to 91.3 | 0.0 | 0.2 | 0.3 | 0.8 | 1.1 | 0.3 |

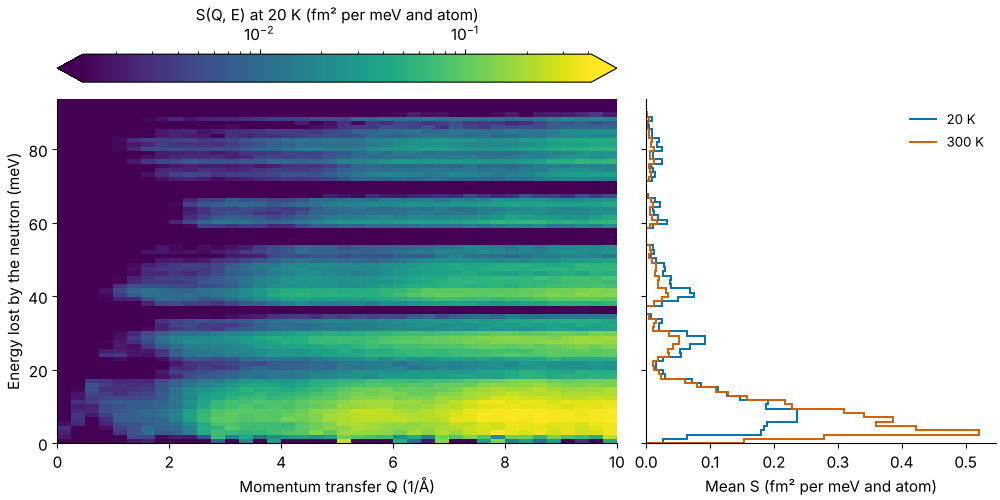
The coherent one-phonon scattering by a powder of S49 at 20 K (left, on a logarithmic scale), and its mean over Q from 2 to 10 1/Å at two temperatures (right). The speckle comes from sampling 100 vectors in each shell of Q.

These are the peaks of the mean spectrum at 20 K. A peak is a bin, 1.17 meV wide, that stands over three combined standard errors above the dip between it and any higher one. The search starts after the first bin that lies wholly above 0.1 THz, and at most the ten highest are listed.

| Energy (meV) | THz | S (fm² per meV and atom) | Standard error of S over ten batches of directions |
| --- | --- | --- | --- |
| 6.4 | 1.56 | 0.2363 | ±0.0027 |
| 28.7 | 6.94 | 0.0923 | ±0.0011 |
| 33.4 | 8.07 | 0.0245 | ±0.0004 |
| 40.4 | 9.77 | 0.0752 | ±0.0006 |
| 45.1 | 10.90 | 0.0390 | ±0.0004 |
| 47.4 | 11.47 | 0.0301 | ±0.0006 |
| 60.3 | 14.58 | 0.0321 | ±0.0005 |
| 65.0 | 15.71 | 0.0216 | ±0.0003 |
| 76.7 | 18.54 | 0.0241 | ±0.0003 |
| 80.2 | 19.39 | 0.0244 | ±0.0005 |

### Limits

As a test, six supercells were drawn from the harmonic phonons' own distribution of displacements, with zero-point motion. This is the rms force that the harmonic constants miss in them, as a share of the whole, at the first of 100, 300 and 600 K where it passes 40%. The test's supercell is smaller than the phonons', and has harmonic constants of its own. A large share need not shift an element's mean frequency much.

| T (K) | All atoms of S49 | F | K | Ca | Ge |
| --- | --- | --- | --- | --- | --- |
| 300 | 38% | 41% | 56% | 49% | 27% |
| 600 | 60% | 63% | 88% | 60% | 36% |

The bars cover the sampling alone. Incoherent scattering, absorption, scattering by several phonons and the modes' widths are left out, as is which Q and E an instrument can reach. In S49 60% of the rms force at 600 K isn't harmonic, so its values at that temperature and above are rough. For K in S49 56% of the rms force isn't harmonic at 300 K, so that element's motion is rough from there. No separate long-range electric term is added to the phonons, so the splitting of longitudinal from transverse optical modes is missing at Γ and rough near it.

Relaxed in the learned potential, S49 has the same structure as S55, with no atom over 0.01 Å from its counterpart. So these values are that one structure's, and can't tell those polymorphs apart.

## Powder patterns and thermal motion of polymorph S49

DFT here is VASP in r²SCAN+rVV10.

The phonons here are calculated in the learned interatomic potential that was used for the structure search.

A powder pattern is how a laboratory would recognise the phase. The lines' places follow from the cell by Bragg's law, λ = 2d sin θ, and their strengths from the structure factor F = Σ f·exp(−2π² g·U·g)·exp(2πi g·r), summed over the atoms. Here g is the reciprocal vector of length 1/d, r an atom's place, U its tensor of mean square displacements, and f its scattering strength. For X-rays f starts at the atomic number and falls with sin θ/λ, and for neutrons it's a fixed length, which doesn't grow with the atomic number. Both come from standard tables for neutral, natural atoms. The wavelength is set to λ = 1.5406 Å (copper Kα₁) throughout.

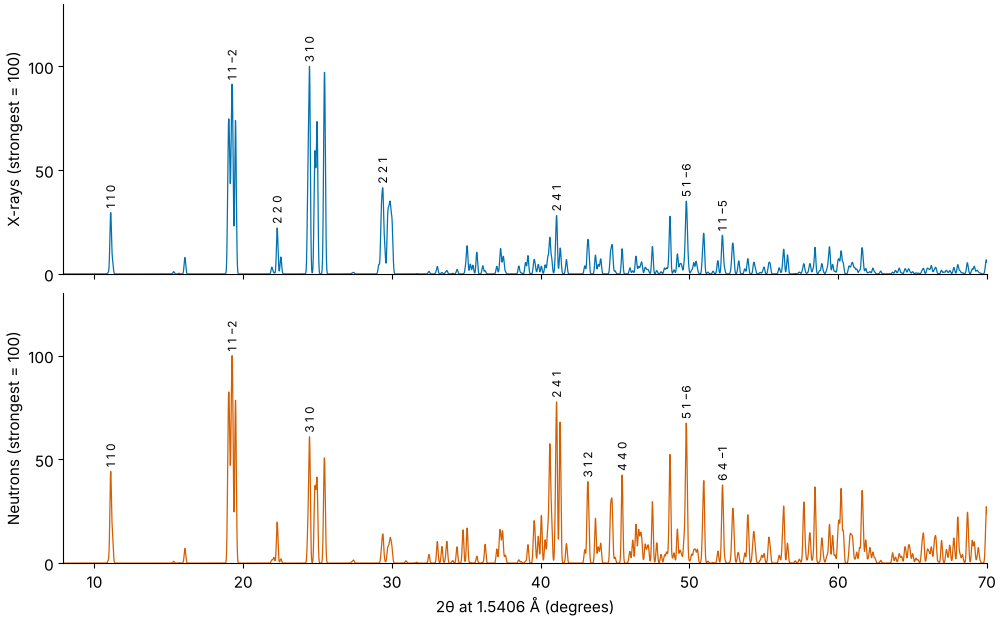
The calculated powder pattern of S49, for X-rays (top) and neutrons (bottom). Lines are given a full width of 0.12°, and some strong peaks are labelled, in the conventional cell of S49, by the reflection that adds the most at their top.

### Polymorph S49

DFT's static cell, in C2, has a = 15.796, b = 11.005 and c = 11.106 Å, with α = 90.0°, β = 133.9° and γ = 90.0°. The thermal strain comes from the learned potential's phonons in twelve strained cells. To first order it is the elastic compliance times Σ E·γ/V, where E is a mode's energy with its zero-point part, γ its Grüneisen tensor and V the volume. At 300 K that gives 2.58%, 0.08% and 1.70% along a, b and c. The cell then has a = 16.203, b = 11.014 and c = 11.294 Å, with α = 90.0°, β = 134.5° and γ = 90.0°, which is 3.3% larger in volume. The fractional coordinates are left as DFT's.

#### Thermal motion

An atom of mass m has U = Σ E·e·e*/(m·ω²), averaged over the mesh's wave vectors and summed over the branches, where E is a mode's energy with its zero-point part and e the atom's part of its eigenvector. These come from the learned potential's harmonic phonons, on a mesh of 8×6×6. A finite mesh misses a little of the longest waves' motion. At 300 K the distinct sites have the following, in Å², with B = 8π²U for the mean.

| Element and Wyckoff letter | x | y | z | Least U | Middle | Greatest | Mean U | B |
| --- | --- | --- | --- | --- | --- | --- | --- | --- |
| F c | 0.3876 | 0.7388 | 0.4065 | 0.0128 | 0.0293 | 0.0598 | 0.0340 | 2.68 |
| F c | 0.6196 | 0.9692 | 0.4904 | 0.0101 | 0.0278 | 0.0700 | 0.0359 | 2.84 |
| F c | 0.4736 | 0.6359 | 0.3118 | 0.0117 | 0.0197 | 0.0355 | 0.0223 | 1.76 |
| F c | 0.4260 | 0.5215 | 0.8334 | 0.0098 | 0.0246 | 0.0367 | 0.0237 | 1.87 |
| F c | 0.5478 | 0.9804 | 0.9455 | 0.0122 | 0.0237 | 0.0332 | 0.0230 | 1.82 |
| F c | 0.2853 | 0.1458 | 0.0529 | 0.0103 | 0.0342 | 0.0459 | 0.0301 | 2.38 |
| F c | 0.9462 | 0.2478 | 0.0500 | 0.0117 | 0.0278 | 0.0317 | 0.0237 | 1.87 |
| F c | 0.7799 | 0.8848 | 0.0494 | 0.0103 | 0.0227 | 0.0351 | 0.0227 | 1.79 |
| F c | 0.4783 | 0.1773 | 0.6905 | 0.0120 | 0.0335 | 0.0452 | 0.0303 | 2.39 |
| F c | 0.2388 | 0.9720 | 0.1989 | 0.0114 | 0.0279 | 0.0358 | 0.0250 | 1.97 |
| F c | 0.2480 | 0.1556 | 0.3526 | 0.0095 | 0.0269 | 0.0360 | 0.0241 | 1.91 |
| F c | 0.5086 | 0.4002 | 0.7199 | 0.0095 | 0.0150 | 0.0263 | 0.0169 | 1.34 |
| F c | 0.1957 | 0.8380 | 0.3545 | 0.0100 | 0.0180 | 0.0250 | 0.0177 | 1.40 |
| F c | 0.6194 | 0.2653 | 0.6819 | 0.0112 | 0.0285 | 0.0524 | 0.0307 | 2.42 |
| F c | 0.4083 | 0.2739 | 0.0257 | 0.0119 | 0.0322 | 0.0500 | 0.0314 | 2.48 |
| F c | 0.3571 | 0.8702 | 0.7860 | 0.0101 | 0.0227 | 0.0421 | 0.0249 | 1.97 |
| F c | 0.2866 | 0.5205 | 0.5060 | 0.0105 | 0.0174 | 0.0458 | 0.0246 | 1.94 |
| F c | 0.8899 | 0.0089 | 0.4021 | 0.0144 | 0.0199 | 0.0335 | 0.0226 | 1.78 |
| K c | 0.3379 | 0.1319 | 0.7822 | 0.0155 | 0.0171 | 0.0798 | 0.0375 | 2.96 |
| K c | 0.5766 | 0.8904 | 0.7486 | 0.0118 | 0.0333 | 0.0626 | 0.0359 | 2.84 |
| Ca c | 0.3355 | 0.3358 | 0.4608 | 0.0087 | 0.0127 | 0.0140 | 0.0118 | 0.93 |
| Ca c | 0.8934 | 0.0520 | 0.0663 | 0.0106 | 0.0136 | 0.0185 | 0.0143 | 1.13 |
| Ge c | 0.2286 | 0.9951 | 0.3502 | 0.0083 | 0.0095 | 0.0122 | 0.0100 | 0.79 |
| Ge c | 0.6082 | 0.2677 | 0.8320 | 0.0087 | 0.0107 | 0.0137 | 0.0110 | 0.87 |
| Ge b | 0.5000 | 0.6271 | 0.5004 | 0.0097 | 0.0114 | 0.0188 | 0.0133 | 1.05 |
| Ge a | 0.9996 | 0.3640 | 0.0003 | 0.0090 | 0.0096 | 0.0146 | 0.0111 | 0.87 |

| T (K) | Mean U of F | Mean U of K | Mean U of Ca | Mean U of Ge |
| --- | --- | --- | --- | --- |
| 0 | 0.0049 | 0.0050 | 0.0026 | 0.0016 |
| 100 | 0.0100 | 0.0131 | 0.0051 | 0.0041 |
| 200 | 0.0177 | 0.0247 | 0.0089 | 0.0075 |
| 300 | 0.0258 | 0.0367 | 0.0130 | 0.0111 |
| 400 | 0.0340 | 0.0487 | 0.0172 | 0.0146 |
| 600 | 0.0505 | 0.0729 | 0.0256 | 0.0219 |
| 900 | 0.0755 | 0.1092 | 0.0382 | 0.0327 |

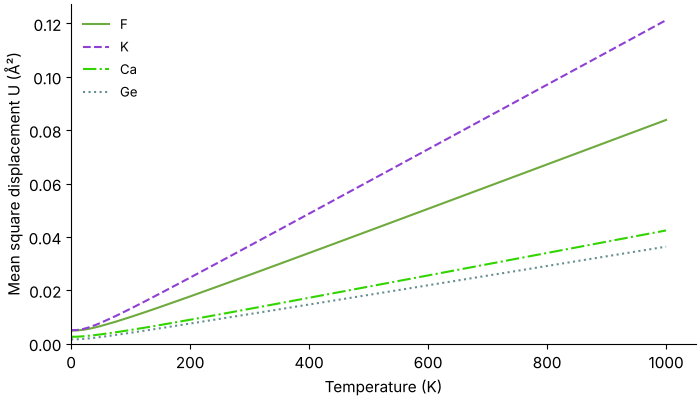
The harmonic mean square displacement along one direction in S49, averaged over directions and over each element's atoms. What remains at 0 K is zero-point motion.

#### The strongest X-ray line, worked through

For 1 1 −2, d = 4.5988 Å, so 2θ = 19.29° and sin θ/λ = 0.1087 per Å. Each element's sum is over its atoms in the calculated cell of 50, and holds their phases and thermal factors.

| Element | f (electrons) | Sum, real part | Imaginary part |
| --- | --- | --- | --- |
| F | 8.19 | −4.944 | 0.870 |
| K | 16.47 | 1.621 | 0.637 |
| Ca | 17.03 | 1.738 | −0.092 |
| Ge | 29.20 | −3.954 | 0.445 |

Adding f times each sum gives |F| = 103.8 electrons. The line's strength is |F|² times the number of equivalent reflections, 4, times the Lorentz and polarisation factor (1 + cos²2θ)/(sin²θ·cos θ) = 68.4. Neutrons have the same form without the factor 1 + cos²2θ.

#### Lines

From 2θ = 3.1° to 70°, 298 distinct reflections reach 1% of the strongest for X-rays or for neutrons. These are the 150 strongest. Reflections that overlap are listed apart.

| h k l | d (Å) | 2θ (°) | Equivalents | X-ray F (electrons) | X-ray strength (strongest = 100) | Neutron F (fm) | Neutron strength (strongest = 100) |
| --- | --- | --- | --- | --- | --- | --- | --- |
| 1 1 0 | 7.9713 | 11.09 | 4 | 39.0 | 43.7 | 21.0 | 58.3 |
| 1 1 −1 | 7.8853 | 11.21 | 4 | 17.2 | 8.3 | 11.5 | 17.0 |
| 0 2 0 | 5.5068 | 16.08 | 2 | 42.0 | 11.9 | 17.3 | 9.6 |
| 3 1 −1 | 4.6688 | 18.99 | 4 | 88.9 | 75.7 | 40.5 | 75.3 |
| 1 1 1 | 4.6499 | 19.07 | 4 | 88.1 | 73.8 | 39.9 | 72.7 |
| 3 1 −2 | 4.6170 | 19.21 | 4 | 92.9 | 80.8 | 41.4 | 76.8 |
| 1 1 −2 | 4.5988 | 19.29 | 4 | 103.8 | 100.0 | 47.4 | 100.0 |
| 2 2 −1 | 4.5542 | 19.48 | 4 | 100.8 | 92.5 | 43.7 | 83.4 |
| 0 2 1 | 4.5453 | 19.51 | 4 | 50.7 | 23.3 | 25.2 | 27.7 |
| 2 2 0 | 3.9856 | 22.29 | 4 | 69.4 | 33.2 | 28.1 | 26.6 |
| 2 2 −2 | 3.9426 | 22.53 | 4 | 42.7 | 12.3 | 9.1 | 2.7 |
| 4 0 −1 | 3.6509 | 24.36 | 2 | 152.8 | 66.7 | 40.0 | 22.7 |
| 2 0 1 | 3.6375 | 24.45 | 2 | 128.5 | 46.8 | 46.2 | 30.0 |
| 3 1 0 | 3.6346 | 24.47 | 4 | 130.4 | 96.2 | 42.2 | 50.1 |
| 4 0 −3 | 3.5856 | 24.81 | 2 | 171.4 | 80.8 | 56.1 | 43.0 |
| 2 0 −3 | 3.5729 | 24.90 | 2 | 105.4 | 30.3 | 42.8 | 24.9 |
| 3 1 −3 | 3.5623 | 24.98 | 4 | 134.3 | 97.7 | 40.5 | 44.4 |
| 1 3 0 | 3.4988 | 25.44 | 4 | 118.9 | 73.8 | 39.9 | 41.5 |
| 1 3 −1 | 3.4915 | 25.49 | 4 | 134.4 | 93.8 | 37.9 | 37.2 |
| 1 1 2 | 3.0483 | 29.27 | 4 | 85.1 | 28.0 | 10.6 | 2.3 |
| 4 2 −1 | 3.0431 | 29.33 | 4 | 72.5 | 20.3 | 19.9 | 7.9 |
| 2 2 1 | 3.0352 | 29.40 | 4 | 109.6 | 46.0 | 28.0 | 15.5 |
| 1 1 −3 | 3.0242 | 29.51 | 4 | 68.6 | 17.9 | 7.7 | 1.2 |
| 4 2 −3 | 3.0050 | 29.71 | 4 | 91.1 | 31.2 | 19.5 | 7.4 |
| 2 2 −3 | 2.9974 | 29.78 | 4 | 87.1 | 28.3 | 18.1 | 6.3 |
| 3 3 −1 | 2.9905 | 29.85 | 4 | 78.5 | 22.9 | 18.0 | 6.2 |
| 1 3 1 | 2.9854 | 29.91 | 4 | 88.1 | 28.7 | 23.4 | 10.5 |
| 3 3 −2 | 2.9767 | 29.99 | 4 | 87.5 | 28.1 | 21.5 | 8.8 |
| 1 3 −2 | 2.9717 | 30.05 | 4 | 55.7 | 11.4 | 6.9 | 0.9 |
| 3 1 1 | 2.7079 | 33.05 | 4 | 42.2 | 5.3 | 29.6 | 13.9 |
| 0 0 3 | 2.6836 | 33.36 | 2 | 27.1 | 1.1 | 37.2 | 10.8 |
| 3 1 −4 | 2.6579 | 33.69 | 4 | 21.7 | 1.3 | 27.2 | 11.3 |
| 2 4 −1 | 2.6070 | 34.37 | 4 | 26.4 | 1.9 | 25.2 | 9.4 |
| 6 0 −2 | 2.5773 | 34.78 | 2 | 0.5 | 0.0 | 54.6 | 21.6 |
| 4 2 0 | 2.5575 | 35.06 | 4 | 86.7 | 19.7 | 39.9 | 22.7 |
| 4 2 −4 | 2.5125 | 35.71 | 4 | 78.8 | 15.7 | 18.1 | 4.5 |
| 2 4 −2 | 2.4750 | 36.27 | 4 | 30.4 | 2.2 | 30.1 | 12.1 |
| 6 2 −3 | 2.4243 | 37.05 | 4 | 48.7 | 5.5 | 26.7 | 9.2 |
| 0 2 3 | 2.4124 | 37.24 | 4 | 33.4 | 2.6 | 34.3 | 15.0 |
| 5 3 −2 | 2.4081 | 37.31 | 4 | 86.4 | 17.1 | 31.0 | 12.2 |
| 1 3 2 | 2.4003 | 37.44 | 4 | 45.6 | 4.7 | 39.2 | 19.4 |
| 5 3 −3 | 2.3962 | 37.50 | 4 | 67.6 | 10.3 | 13.7 | 2.4 |
| 6 2 −4 | 2.3085 | 38.98 | 4 | 62.7 | 8.2 | 9.9 | 1.2 |
| 2 2 −4 | 2.2994 | 39.15 | 4 | 79.9 | 13.1 | 32.0 | 12.0 |
| 4 4 −2 | 2.2771 | 39.54 | 4 | 64.3 | 8.3 | 44.2 | 22.4 |
| 0 4 2 | 2.2726 | 39.63 | 4 | 53.3 | 5.7 | 35.0 | 14.0 |
| 5 1 0 | 2.2609 | 39.84 | 4 | 38.1 | 2.9 | 25.1 | 7.1 |
| 4 0 1 | 2.2606 | 39.85 | 2 | 63.8 | 4.0 | 42.7 | 10.3 |
| 7 1 −3 | 2.2495 | 40.05 | 4 | 53.4 | 5.6 | 52.5 | 30.9 |
| 7 1 −4 | 2.2359 | 40.30 | 4 | 57.0 | 6.3 | 35.2 | 13.7 |
| 5 3 −1 | 2.2273 | 40.47 | 4 | 70.6 | 9.5 | 40.2 | 17.8 |
| 6 0 −5 | 2.2193 | 40.62 | 2 | 158.4 | 23.8 | 114.1 | 71.0 |
| 4 0 −5 | 2.2142 | 40.72 | 2 | 52.6 | 2.6 | 45.5 | 11.2 |
| 5 1 −5 | 2.2127 | 40.75 | 4 | 66.9 | 8.4 | 41.6 | 18.8 |
| 5 3 −4 | 2.1993 | 41.01 | 4 | 73.0 | 9.9 | 50.3 | 27.2 |
| 2 4 1 | 2.1955 | 41.08 | 4 | 141.4 | 36.9 | 85.8 | 78.6 |
| 3 3 −4 | 2.1953 | 41.08 | 4 | 14.6 | 0.4 | 34.8 | 12.9 |
| 4 4 −3 | 2.1839 | 41.31 | 4 | 92.8 | 15.7 | 91.9 | 89.5 |
| 1 5 −1 | 2.1620 | 41.74 | 4 | 63.2 | 7.1 | 30.6 | 9.7 |
| 7 1 −2 | 2.1033 | 42.97 | 4 | 59.0 | 5.8 | 29.6 | 8.7 |
| 3 1 2 | 2.0947 | 43.15 | 4 | 96.0 | 15.2 | 64.5 | 40.8 |
| 4 2 1 | 2.0913 | 43.23 | 4 | 98.2 | 15.9 | 50.7 | 25.1 |
| 7 1 −5 | 2.0704 | 43.69 | 4 | 91.9 | 13.6 | 55.0 | 29.0 |
| 3 1 −5 | 2.0622 | 43.87 | 4 | 62.7 | 6.3 | 31.9 | 9.7 |
| 4 2 −5 | 2.0544 | 44.04 | 4 | 81.6 | 10.5 | 36.2 | 12.4 |
| 3 5 −1 | 2.0256 | 44.70 | 4 | 93.2 | 13.3 | 58.0 | 31.0 |
| 3 5 −2 | 2.0213 | 44.80 | 4 | 94.5 | 13.6 | 59.1 | 32.0 |
| 4 4 0 | 1.9928 | 45.48 | 4 | 111.1 | 18.2 | 79.8 | 57.0 |
| 4 4 −4 | 1.9713 | 46.00 | 4 | 55.5 | 4.4 | 28.7 | 7.2 |
| 2 0 3 | 1.9637 | 46.19 | 2 | 55.9 | 2.2 | 58.5 | 14.9 |
| 5 3 0 | 1.9553 | 46.40 | 4 | 88.7 | 11.1 | 50.1 | 21.7 |
| 7 3 −3 | 1.9479 | 46.59 | 4 | 60.7 | 5.1 | 49.2 | 20.8 |
| 2 0 −5 | 1.9431 | 46.71 | 2 | 77.4 | 4.2 | 60.8 | 15.8 |
| 1 3 3 | 1.9397 | 46.80 | 4 | 71.8 | 7.1 | 34.7 | 10.3 |
| 1 3 −4 | 1.9309 | 47.02 | 4 | 54.8 | 4.1 | 36.2 | 11.1 |
| 0 4 3 | 1.9218 | 47.26 | 4 | 34.7 | 1.6 | 30.6 | 7.8 |
| 3 5 0 | 1.9120 | 47.52 | 4 | 122.0 | 19.8 | 69.2 | 39.8 |
| 3 5 −3 | 1.9013 | 47.80 | 4 | 37.2 | 1.8 | 31.2 | 8.0 |
| 5 1 1 | 1.8684 | 48.70 | 4 | 174.7 | 38.4 | 88.9 | 63.0 |
| 7 3 −2 | 1.8506 | 49.19 | 4 | 104.7 | 13.5 | 52.5 | 21.5 |
| 3 3 2 | 1.8447 | 49.36 | 4 | 72.8 | 6.5 | 31.3 | 7.6 |
| 0 6 0 | 1.8356 | 49.62 | 2 | 70.0 | 3.0 | 49.3 | 9.4 |
| 7 1 −6 | 1.8336 | 49.68 | 4 | 57.6 | 4.0 | 31.7 | 7.7 |
| 5 1 −6 | 1.8302 | 49.78 | 4 | 175.2 | 36.8 | 97.5 | 72.9 |
| 7 3 −5 | 1.8281 | 49.84 | 4 | 138.1 | 22.8 | 61.5 | 29.0 |
| 5 5 −2 | 1.8127 | 50.29 | 4 | 82.8 | 8.0 | 31.7 | 7.6 |
| 5 5 −3 | 1.8076 | 50.45 | 4 | 86.4 | 8.7 | 17.8 | 2.4 |
| 1 5 −3 | 1.8042 | 50.55 | 4 | 45.5 | 2.4 | 33.7 | 8.5 |
| 8 0 −6 | 1.7928 | 50.89 | 2 | 141.0 | 11.3 | 67.2 | 16.7 |
| 2 6 −1 | 1.7903 | 50.97 | 4 | 120.6 | 16.5 | 66.6 | 32.7 |
| 0 6 1 | 1.7897 | 50.99 | 4 | 93.1 | 9.8 | 47.2 | 16.5 |
| 1 1 4 | 1.7597 | 51.92 | 4 | 89.0 | 8.6 | 32.5 | 7.6 |
| 1 1 −5 | 1.7513 | 52.19 | 4 | 112.0 | 13.5 | 49.3 | 17.2 |
| 6 4 −1 | 1.7497 | 52.24 | 4 | 101.0 | 10.9 | 57.1 | 23.1 |
| 2 6 0 | 1.7494 | 52.25 | 4 | 84.2 | 7.6 | 48.3 | 16.5 |
| 3 5 1 | 1.7298 | 52.89 | 4 | 119.5 | 14.9 | 57.4 | 22.9 |
| 6 4 −5 | 1.7280 | 52.95 | 4 | 80.9 | 6.8 | 41.2 | 11.8 |
| 4 2 2 | 1.7270 | 52.98 | 4 | 85.2 | 7.5 | 40.6 | 11.4 |
| 3 5 −4 | 1.7165 | 53.33 | 4 | 90.9 | 8.5 | 20.6 | 2.9 |
| 4 2 −6 | 1.6993 | 53.91 | 4 | 93.5 | 8.7 | 57.5 | 22.3 |
| 9 1 −3 | 1.6977 | 53.97 | 4 | 60.6 | 3.7 | 45.0 | 13.6 |
| 7 3 −1 | 1.6872 | 54.33 | 4 | 88.4 | 7.7 | 50.9 | 17.3 |
| 5 3 1 | 1.6845 | 54.42 | 4 | 61.0 | 3.6 | 36.4 | 8.8 |
| 7 3 −6 | 1.6590 | 55.33 | 4 | 82.4 | 6.4 | 47.6 | 14.6 |
| 5 3 −6 | 1.6564 | 55.43 | 4 | 82.9 | 6.4 | 37.5 | 9.1 |
| 4 6 −3 | 1.6340 | 56.25 | 4 | 48.7 | 2.2 | 36.1 | 8.2 |
| 7 1 0 | 1.6319 | 56.33 | 4 | 43.1 | 1.7 | 36.3 | 8.3 |
| 8 4 −4 | 1.6314 | 56.35 | 4 | 106.1 | 10.2 | 51.6 | 16.7 |
| 6 0 1 | 1.6313 | 56.35 | 2 | 96.6 | 4.2 | 53.8 | 9.1 |
| 0 4 4 | 1.6249 | 56.60 | 4 | 124.1 | 13.8 | 45.6 | 13.0 |
| 1 3 −5 | 1.5972 | 57.67 | 4 | 31.7 | 0.9 | 36.7 | 8.1 |
| 7 1 −7 | 1.5964 | 57.70 | 4 | 73.0 | 4.6 | 70.1 | 29.7 |
| 5 5 0 | 1.5943 | 57.79 | 4 | 31.2 | 0.8 | 35.0 | 7.4 |
| 2 4 −5 | 1.5876 | 58.05 | 4 | 54.0 | 2.5 | 36.6 | 8.0 |
| 2 0 4 | 1.5861 | 58.11 | 2 | 79.4 | 2.7 | 59.2 | 10.5 |
| 6 4 0 | 1.5778 | 58.45 | 4 | 144.4 | 17.4 | 89.9 | 47.9 |
| 8 2 −1 | 1.5667 | 58.90 | 4 | 93.6 | 7.2 | 51.1 | 15.3 |
| 10 2 −5 | 1.5541 | 59.42 | 4 | 134.7 | 14.5 | 56.6 | 18.5 |
| 4 6 0 | 1.5492 | 59.63 | 4 | 90.6 | 6.5 | 53.2 | 16.3 |
| 9 1 −7 | 1.5410 | 59.98 | 4 | 95.5 | 7.2 | 50.6 | 14.6 |
| 4 6 −4 | 1.5390 | 60.07 | 4 | 70.7 | 3.9 | 38.9 | 8.6 |
| 9 3 −6 | 1.5390 | 60.07 | 4 | 76.0 | 4.5 | 50.1 | 14.3 |
| 7 5 −2 | 1.5360 | 60.20 | 4 | 92.9 | 6.7 | 54.9 | 17.0 |
| 8 2 −7 | 1.5358 | 60.21 | 4 | 106.2 | 8.8 | 71.0 | 28.5 |
| 3 5 2 | 1.5326 | 60.35 | 4 | 75.7 | 4.4 | 44.5 | 11.2 |
| 7 5 −5 | 1.5230 | 60.77 | 4 | 53.0 | 2.1 | 39.2 | 8.6 |
| 8 4 −2 | 1.5216 | 60.83 | 4 | 54.7 | 2.3 | 46.1 | 11.8 |
| 6 6 −3 | 1.5181 | 60.98 | 4 | 72.7 | 4.0 | 42.0 | 9.8 |
| 4 0 3 | 1.5079 | 61.44 | 2 | 83.1 | 2.6 | 59.0 | 9.6 |
| 1 7 1 | 1.5042 | 61.61 | 4 | 137.8 | 14.0 | 80.6 | 35.6 |
| 8 4 −6 | 1.5025 | 61.69 | 4 | 73.7 | 4.0 | 47.5 | 12.3 |
| 4 4 −6 | 1.4987 | 61.86 | 4 | 73.0 | 3.9 | 52.4 | 15.0 |
| 2 6 2 | 1.4927 | 62.13 | 4 | 46.4 | 1.6 | 41.3 | 9.2 |
| 8 0 0 | 1.4438 | 64.49 | 2 | 90.9 | 2.8 | 57.8 | 8.6 |
| 7 5 −1 | 1.4386 | 64.75 | 4 | 61.8 | 2.5 | 38.3 | 7.5 |
| 5 5 1 | 1.4370 | 64.83 | 4 | 43.0 | 1.2 | 38.8 | 7.7 |
| 9 1 −1 | 1.4213 | 65.64 | 4 | 48.7 | 1.5 | 39.4 | 7.7 |
| 7 1 1 | 1.4192 | 65.75 | 4 | 66.9 | 2.9 | 52.5 | 13.7 |
| 3 1 4 | 1.4092 | 66.27 | 4 | 91.0 | 5.2 | 43.3 | 9.2 |
| 8 4 −1 | 1.4054 | 66.48 | 4 | 65.6 | 2.7 | 50.0 | 12.3 |
| 6 4 1 | 1.4035 | 66.57 | 4 | 82.6 | 4.3 | 55.5 | 15.1 |
| 10 4 −5 | 1.3963 | 66.96 | 4 | 45.5 | 1.3 | 50.1 | 12.2 |
| 9 5 −5 | 1.3866 | 67.49 | 4 | 50.6 | 1.6 | 42.4 | 8.6 |
| 1 5 −5 | 1.3816 | 67.77 | 4 | 62.5 | 2.3 | 52.2 | 13.0 |
| 0 8 0 | 1.3767 | 68.05 | 2 | 149.3 | 6.6 | 111.9 | 29.7 |
| 2 4 −6 | 1.3655 | 68.68 | 4 | 103.6 | 6.3 | 70.4 | 23.2 |
| 11 3 −5 | 1.3644 | 68.75 | 4 | 52.7 | 1.6 | 47.3 | 10.5 |
| 11 3 −6 | 1.3596 | 69.02 | 4 | 64.8 | 2.4 | 50.8 | 12.0 |
| 1 3 −6 | 1.3526 | 69.43 | 4 | 42.3 | 1.0 | 45.1 | 9.4 |
| 9 5 −6 | 1.3434 | 69.97 | 4 | 123.2 | 8.6 | 85.6 | 33.6 |

### Limits

As a test, six supercells were drawn from the harmonic phonons' own distribution of displacements, with zero-point motion. This is the rms force that the harmonic constants miss in them, as a share of the whole, at the first of 100, 300 and 600 K where it passes 40%. The test's supercell is smaller than the phonons', and has harmonic constants of its own. A large share need not shift an element's mean frequency much.

| T (K) | All atoms of S49 | F | K | Ca | Ge |
| --- | --- | --- | --- | --- | --- |
| 300 | 38% | 41% | 56% | 49% | 27% |
| 600 | 60% | 63% | 88% | 60% | 36% |

Texture, absorption, anomalous scattering and diffuse scattering are left out. In S49 60% of the rms force at 600 K isn't harmonic, so its values at that temperature and above are rough. For K in S49 56% of the rms force isn't harmonic at 300 K, so that element's motion is rough from there. No separate long-range electric term is added to the phonons, so the splitting of longitudinal from transverse optical modes is missing at Γ and rough near it.

Relaxed in the learned potential, S49 has the same structure as S55, with no atom over 0.01 Å from its counterpart. So the thermal motion and expansion here are that one structure's, and can't tell those polymorphs apart.

## Local structure and the atoms' vibrations of polymorph S49

The phonons here are calculated in the learned interatomic potential that was used for the structure search.

Total scattering and X-ray absorption fine structure see distances between atoms, blurred by vibration. Neighbours tend to move together, so the blur is less than their separate motions would give. For two atoms joined by the unit vector d, the mean square relative displacement is σ² = d·U₁·d + d·U₂·d − 2⟨(d·u₁)(d·u₂)⟩, where U is an atom's own mean square displacement and the last term is summed over all the phonons with their phases.

### Polymorph S49

The phonons are the learned potential's, from a supercell of 3300 atoms and a mesh of 8×6×6 wave vectors. Distances are those of its static structure, with no thermal expansion.

#### Near contacts

Each row is a set of contacts that symmetry makes equal, in the first shell of its two elements. Two elements are listed if their shortest distance is within 1.25 times the larger of their nearest-neighbour distances. A shell ends at the widest gap in their distances that begins within 1.35 times the shortest. σ² is in Å². The last column is the share of the two atoms' separate motion at 300 K that their moving together removes.

| Pair | Length (Å) | In the primitive cell | σ² at 20 K | σ² at 100 K | σ² at 200 K | σ² at 300 K | σ² at 450 K | σ² at 600 K | Correlation |
| --- | --- | --- | --- | --- | --- | --- | --- | --- | --- |
| K–F | 2.451 | 2 | 0.0039 | 0.0046 | 0.0065 | 0.0087 | 0.0123 | 0.0160 | 63% |
| K–F | 2.558 | 2 | 0.0048 | 0.0059 | 0.0085 | 0.0116 | 0.0167 | 0.0218 | 54% |
| K–F | 2.586 | 2 | 0.0053 | 0.0066 | 0.0099 | 0.0137 | 0.0198 | 0.0260 | 54% |
| K–F | 2.593 | 2 | 0.0056 | 0.0070 | 0.0107 | 0.0148 | 0.0215 | 0.0282 | 61% |
| K–F | 2.631 | 2 | 0.0056 | 0.0072 | 0.0110 | 0.0154 | 0.0223 | 0.0293 | 54% |
| K–F | 2.736 | 2 | 0.0079 | 0.0117 | 0.0195 | 0.0281 | 0.0413 | 0.0547 | 51% |
| K–F | 2.746 | 2 | 0.0080 | 0.0114 | 0.0188 | 0.0270 | 0.0397 | 0.0525 | 60% |
| K–F | 2.763 | 2 | 0.0076 | 0.0123 | 0.0209 | 0.0302 | 0.0445 | 0.0590 | 51% |
| K–F | 2.783 | 2 | 0.0077 | 0.0108 | 0.0176 | 0.0252 | 0.0369 | 0.0488 | 34% |
| K–F | 2.827 | 2 | 0.0113 | 0.0227 | 0.0413 | 0.0608 | 0.0903 | 0.1200 | 45% |
| K–F | 2.916 | 2 | 0.0123 | 0.0273 | 0.0507 | 0.0747 | 0.1113 | 0.1479 | 15% |
| K–F | 2.923 | 2 | 0.0087 | 0.0136 | 0.0231 | 0.0334 | 0.0492 | 0.0652 | 18% |
| K–F | 2.953 | 2 | 0.0116 | 0.0235 | 0.0430 | 0.0633 | 0.0941 | 0.1250 | 18% |
| K–F | 3.023 | 2 | 0.0126 | 0.0265 | 0.0488 | 0.0719 | 0.1070 | 0.1423 | 13% |
| K–F | 3.073 | 2 | 0.0136 | 0.0296 | 0.0551 | 0.0815 | 0.1213 | 0.1614 | 1% |
| Ca–F | 2.245 | 2 | 0.0036 | 0.0042 | 0.0056 | 0.0073 | 0.0102 | 0.0132 | 74% |
| Ca–F | 2.246 | 2 | 0.0034 | 0.0039 | 0.0050 | 0.0065 | 0.0090 | 0.0117 | 70% |
| Ca–F | 2.255 | 2 | 0.0037 | 0.0042 | 0.0055 | 0.0072 | 0.0100 | 0.0129 | 78% |
| Ca–F | 2.258 | 2 | 0.0035 | 0.0040 | 0.0053 | 0.0069 | 0.0096 | 0.0125 | 73% |
| Ca–F | 2.304 | 2 | 0.0042 | 0.0049 | 0.0066 | 0.0088 | 0.0124 | 0.0162 | 78% |
| Ca–F | 2.318 | 2 | 0.0039 | 0.0047 | 0.0065 | 0.0087 | 0.0123 | 0.0160 | 61% |
| Ca–F | 2.319 | 2 | 0.0041 | 0.0046 | 0.0061 | 0.0080 | 0.0113 | 0.0146 | 65% |
| Ca–F | 2.349 | 2 | 0.0047 | 0.0055 | 0.0077 | 0.0104 | 0.0148 | 0.0193 | 65% |
| Ca–F | 2.359 | 2 | 0.0044 | 0.0054 | 0.0079 | 0.0107 | 0.0153 | 0.0200 | 60% |
| Ca–F | 2.363 | 2 | 0.0045 | 0.0056 | 0.0081 | 0.0111 | 0.0158 | 0.0207 | 57% |
| Ca–F | 2.395 | 2 | 0.0050 | 0.0068 | 0.0105 | 0.0146 | 0.0211 | 0.0277 | 50% |
| Ca–F | 2.414 | 2 | 0.0054 | 0.0071 | 0.0108 | 0.0150 | 0.0217 | 0.0286 | 46% |
| Ca–F | 2.442 | 2 | 0.0058 | 0.0072 | 0.0108 | 0.0150 | 0.0217 | 0.0285 | 49% |
| Ca–F | 2.482 | 2 | 0.0068 | 0.0096 | 0.0155 | 0.0220 | 0.0322 | 0.0426 | 39% |
| Ca–F | 2.591 | 2 | 0.0097 | 0.0175 | 0.0310 | 0.0453 | 0.0671 | 0.0890 | 3% |
| Ge–F | 1.737 | 2 | 0.0016 | 0.0017 | 0.0017 | 0.0018 | 0.0022 | 0.0026 | 91% |
| Ge–F | 1.760 | 2 | 0.0018 | 0.0018 | 0.0019 | 0.0020 | 0.0025 | 0.0030 | 91% |
| Ge–F | 1.767 | 2 | 0.0018 | 0.0018 | 0.0019 | 0.0021 | 0.0025 | 0.0030 | 93% |
| Ge–F | 1.769 | 2 | 0.0018 | 0.0019 | 0.0020 | 0.0022 | 0.0027 | 0.0032 | 91% |
| Ge–F | 1.775 | 2 | 0.0018 | 0.0018 | 0.0019 | 0.0021 | 0.0026 | 0.0031 | 89% |
| Ge–F | 1.778 | 2 | 0.0019 | 0.0019 | 0.0020 | 0.0022 | 0.0027 | 0.0033 | 90% |
| Ge–F | 1.780 | 2 | 0.0019 | 0.0019 | 0.0020 | 0.0022 | 0.0027 | 0.0033 | 91% |
| Ge–F | 1.791 | 2 | 0.0020 | 0.0020 | 0.0021 | 0.0023 | 0.0028 | 0.0035 | 88% |
| Ge–F | 1.791 | 2 | 0.0019 | 0.0019 | 0.0020 | 0.0023 | 0.0028 | 0.0034 | 90% |
| Ge–F | 1.792 | 2 | 0.0020 | 0.0020 | 0.0021 | 0.0024 | 0.0030 | 0.0037 | 91% |
| Ge–F | 1.793 | 2 | 0.0020 | 0.0020 | 0.0021 | 0.0024 | 0.0030 | 0.0036 | 91% |
| Ge–F | 1.799 | 2 | 0.0020 | 0.0020 | 0.0022 | 0.0025 | 0.0031 | 0.0039 | 87% |
| Ge–F | 1.799 | 2 | 0.0020 | 0.0020 | 0.0022 | 0.0025 | 0.0030 | 0.0037 | 90% |
| Ge–F | 1.799 | 2 | 0.0020 | 0.0020 | 0.0021 | 0.0024 | 0.0029 | 0.0036 | 89% |
| Ge–F | 1.801 | 2 | 0.0020 | 0.0020 | 0.0022 | 0.0024 | 0.0030 | 0.0037 | 88% |
| Ge–F | 1.802 | 2 | 0.0020 | 0.0021 | 0.0022 | 0.0025 | 0.0030 | 0.0037 | 88% |
| Ge–F | 1.814 | 2 | 0.0021 | 0.0021 | 0.0023 | 0.0026 | 0.0033 | 0.0040 | 89% |
| Ge–F | 1.835 | 2 | 0.0022 | 0.0022 | 0.0024 | 0.0028 | 0.0036 | 0.0044 | 86% |

Where a shell is narrow, a measurement sees its thermal σ² and the static variance of its lengths added together. By kind, and split at any gap of over 0.2 Å, these are:

| Pair | Contacts in the primitive cell | Mean length (Å) | Static variance (Å²) | Thermal σ² at 20 K (Å²) | At 300 K | Range of lengths (Å) | Range of σ² at 300 K |
| --- | --- | --- | --- | --- | --- | --- | --- |
| K–F | 30 | 2.771 | 0.0314 | 0.0084 | 0.0374 | 2.451 to 3.073 | 0.0087 to 0.0815 |
| Ca–F | 30 | 2.356 | 0.0089 | 0.0048 | 0.0132 | 2.245 to 2.591 | 0.0065 to 0.0453 |
| Ge–F | 36 | 1.788 | 0.0005 | 0.0019 | 0.0023 | 1.737 to 1.835 | 0.0018 to 0.0028 |

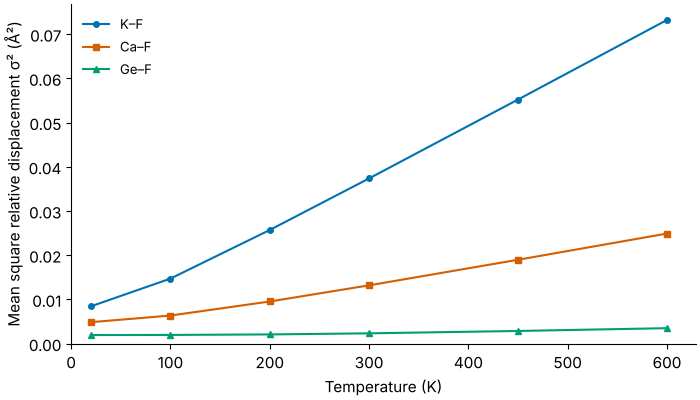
The mean σ² of each kind of near contact in S49. A stiff bond has a small value that rises slowly.

#### Pair distribution

Every pair within 13.5 Å adds a Gaussian of variance σ² at its distance. With ρᵢⱼ(r) the pairs of two elements per Å and per atom, each counted from both of its atoms, ρ the atoms per Å³ and w an element's weight, G(r) = Σ wᵢ·wⱼ·ρᵢⱼ(r)/(⟨w⟩²·r) − 4πr·ρ. Here ρ = 1/14.097. For X-rays w is taken as the atomic number, and for neutrons it is the natural element's scattering length in pymatgen's table. At 300 K, in 1/Å²:

| r (Å) | X-rays | neutrons |
| --- | --- | --- |
| 1.20 | −1.07 | −1.07 |
| 1.30 | −1.16 | −1.16 |
| 1.40 | −1.25 | −1.25 |
| 1.50 | −1.34 | −1.34 |
| 1.60 | −1.41 | −1.42 |
| 1.70 | 1.04 | 0.75 |
| 1.80 | 7.74 | 6.68 |
| 1.90 | −0.71 | −0.82 |
| 2.00 | −1.76 | −1.77 |
| 2.10 | −1.65 | −1.69 |
| 2.20 | −0.91 | −1.09 |
| 2.30 | −0.14 | −0.24 |
| 2.40 | 0.44 | 1.39 |
| 2.50 | 1.03 | 3.18 |
| 2.60 | 0.40 | 2.16 |
| 2.70 | −0.63 | 0.26 |
| 2.80 | −1.14 | −0.56 |
| 2.90 | −1.40 | −0.88 |
| 3.00 | −1.60 | −1.10 |
| 3.10 | −1.75 | −1.27 |
| 3.20 | −1.69 | −1.31 |
| 3.30 | −1.13 | −1.13 |
| 3.40 | −0.53 | −0.88 |
| 3.50 | −0.43 | −0.31 |
| 3.60 | −0.37 | −0.08 |
| 3.70 | −0.55 | −0.84 |
| 3.80 | −0.09 | −0.88 |
| 3.90 | 1.22 | −0.44 |
| 4.00 | 2.23 | 0.01 |
| 4.10 | 2.08 | 0.20 |
| 4.20 | 1.32 | 0.25 |
| 4.30 | 0.55 | 0.23 |
| 4.40 | 0.24 | 0.33 |
| 4.50 | 0.33 | 0.64 |
| 4.60 | 0.44 | 0.86 |
| 4.70 | 0.36 | 0.80 |
| 4.80 | 0.25 | 0.61 |
| 4.90 | 0.17 | 0.47 |
| 5.00 | 0.05 | 0.40 |
| 5.10 | 0.11 | 0.41 |
| 5.20 | 0.38 | 0.47 |
| 5.30 | 0.38 | 0.36 |
| 5.40 | 0.05 | 0.08 |
| 5.50 | −0.25 | −0.15 |
| 5.60 | −0.36 | −0.22 |
| 5.70 | −0.40 | −0.18 |
| 5.80 | −0.45 | −0.16 |
| 5.90 | −0.51 | −0.19 |
| 6.00 | −0.51 | −0.21 |
| 6.10 | −0.36 | −0.17 |
| 6.20 | −0.19 | −0.13 |
| 6.30 | −0.14 | −0.08 |
| 6.40 | −0.12 | −0.01 |
| 6.50 | −0.13 | 0.05 |
| 6.60 | −0.16 | 0.06 |
| 6.70 | −0.10 | 0.08 |
| 6.80 | −0.02 | 0.11 |
| 6.90 | −0.04 | 0.09 |
| 7.00 | −0.14 | 0.01 |
| 7.10 | −0.21 | −0.08 |
| 7.20 | −0.10 | −0.11 |
| 7.30 | 0.19 | −0.09 |
| 7.40 | 0.39 | −0.08 |
| 7.50 | 0.41 | −0.11 |
| 7.60 | 0.42 | −0.08 |
| 7.70 | 0.47 | −0.02 |
| 7.80 | 0.41 | −0.03 |
| 7.90 | 0.30 | −0.12 |
| 8.00 | 0.38 | −0.11 |

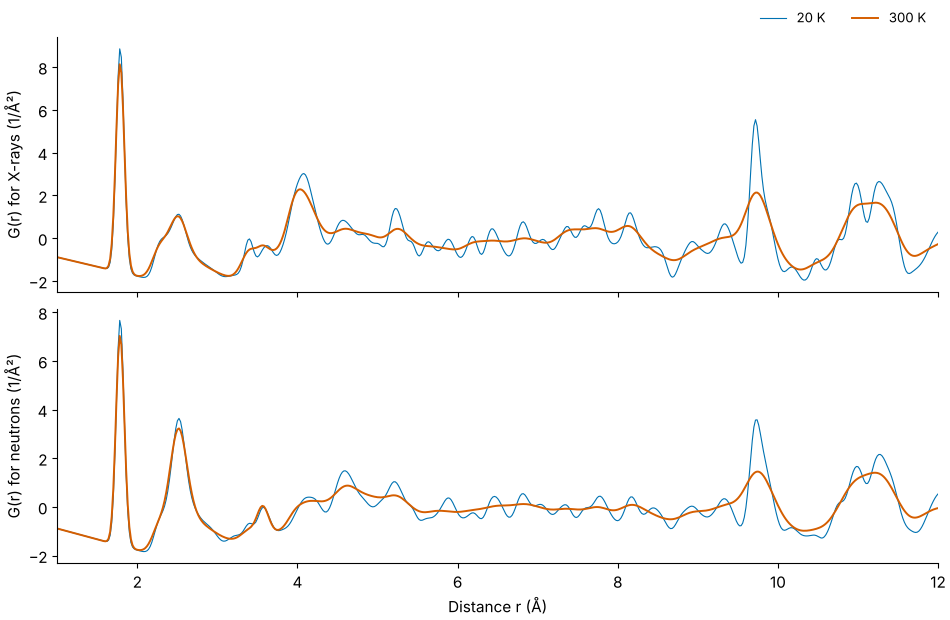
The reduced pair distribution function of S49 at 20 and 300 K, weighted for X-rays and for neutrons. The peaks' widths come from harmonic vibration alone, with no instrument's blur.

#### Kinetic energies and isotopes

An atom's kinetic energy K is half of its share of every mode's energy, and its mean force constant is its mass times its mean square angular frequency. K exceeds the classical 3kT/2 by an amount that, when hot, goes as the force constant over the mass, so among one element's sites the stiffest draws the heavy isotopes most. Modes too soft to count elsewhere are given their classical energy here. For a nominal isotope one unit heavier than the element's mean mass m, whether or not it has one, ln β = (K/kT − 3/2)/(m + 1), to first order in the mass. For the first site below at 300 K that is (48.989/25.852 − 1.5)/(19.00 + 1) = 19.75×10⁻³. Between two phases at equilibrium the difference of their 1000 ln β is the vibrational part of the fractionation, per thousand. In the heaviest elements the nucleus's size matters more.

| Element | Atoms | Nearest neighbour (Å) | K at 20 K (meV) | K at 300 K | K at 600 K | Force constant (N/m) | 1000 ln β at 300 K | At 600 K |
| --- | --- | --- | --- | --- | --- | --- | --- | --- |
| F | 2 | 1.767 | 30.813 | 48.989 | 83.066 | 171 | 19.75 | 5.33 |
| F | 2 | 1.737 | 31.444 | 49.959 | 83.692 | 192 | 21.63 | 5.93 |
| F | 2 | 1.814 | 30.145 | 48.161 | 82.562 | 154 | 18.15 | 4.84 |
| F | 2 | 1.799 | 31.039 | 48.835 | 82.955 | 167 | 19.45 | 5.22 |
| F | 2 | 1.780 | 30.486 | 48.583 | 82.817 | 163 | 18.97 | 5.09 |
| F | 2 | 1.791 | 28.920 | 47.883 | 82.433 | 151 | 17.61 | 4.72 |
| F | 2 | 1.799 | 28.976 | 47.707 | 82.322 | 147 | 17.27 | 4.61 |
| F | 2 | 1.793 | 31.391 | 48.865 | 82.957 | 167 | 19.51 | 5.22 |
| F | 2 | 1.769 | 30.310 | 48.873 | 83.012 | 169 | 19.53 | 5.28 |
| F | 2 | 1.799 | 31.411 | 48.850 | 82.942 | 166 | 19.48 | 5.21 |
| F | 2 | 1.775 | 31.184 | 49.322 | 83.273 | 178 | 20.40 | 5.53 |
| F | 2 | 1.835 | 33.064 | 49.225 | 83.101 | 171 | 20.21 | 5.36 |
| F | 2 | 1.802 | 31.059 | 48.464 | 82.720 | 159 | 18.74 | 4.99 |
| F | 2 | 1.778 | 30.673 | 49.053 | 83.113 | 172 | 19.87 | 5.37 |
| F | 2 | 1.760 | 30.340 | 48.946 | 83.059 | 171 | 19.67 | 5.32 |
| F | 2 | 1.801 | 29.608 | 48.103 | 82.545 | 154 | 18.04 | 4.82 |
| F | 2 | 1.791 | 32.477 | 49.407 | 83.254 | 176 | 20.56 | 5.51 |
| F | 2 | 1.792 | 30.806 | 48.448 | 82.721 | 159 | 18.70 | 5.00 |
| K | 2 | 2.586 | 10.970 | 40.027 | 78.188 | 39 | 1.20 | 0.30 |
| K | 2 | 2.451 | 11.226 | 40.149 | 78.252 | 43 | 1.32 | 0.34 |
| Ca | 2 | 2.246 | 21.047 | 43.010 | 79.729 | 139 | 3.98 | 1.02 |
| Ca | 2 | 2.245 | 19.972 | 42.652 | 79.543 | 127 | 3.65 | 0.94 |
| Ge | 2 | 1.737 | 30.548 | 49.176 | 83.189 | 669 | 5.46 | 1.48 |
| Ge | 2 | 1.760 | 30.153 | 49.102 | 83.148 | 664 | 5.42 | 1.47 |
| Ge | 1 | 1.767 | 29.912 | 48.862 | 83.001 | 646 | 5.30 | 1.43 |
| Ge | 1 | 1.780 | 29.817 | 48.744 | 82.924 | 636 | 5.24 | 1.41 |

### Limits

As a test, six supercells were drawn from the harmonic phonons' own distribution of displacements, with zero-point motion. This is the rms force that the harmonic constants miss in them, as a share of the whole, at the first of 100, 300 and 600 K where it passes 40%. The test's supercell is smaller than the phonons', and has harmonic constants of its own. A large share need not shift an element's mean frequency much.

| T (K) | All atoms of S49 | F | K | Ca | Ge |
| --- | --- | --- | --- | --- | --- |
| 300 | 38% | 41% | 56% | 49% | 27% |
| 600 | 60% | 63% | 88% | 60% | 36% |

The motion is harmonic, so the peaks are symmetric. These values have no error bar of their own. In S49 60% of the rms force at 600 K isn't harmonic, so its values at that temperature and above are rough. For K in S49 56% of the rms force isn't harmonic at 300 K, so that element's motion is rough from there. No separate long-range electric term is added to the phonons, so the splitting of longitudinal from transverse optical modes is missing at Γ and rough near it. The K–F shell has no clear end, as the next distance after 3.073 Å is 3.241 Å.

Relaxed in the learned potential, S49 has the same structure as S55, with no atom over 0.01 Å from its counterpart. So these values are that one structure's, and can't tell those polymorphs apart.

## Optical properties of K2Ca2Ge3F18 in polymorph S49

It is one ordered structure, in space group C2.

#### Set-up

The cell has 50 atoms, and these vectors in Å, which fix the axes x, y and z and all fractional coordinates: a₁ = (9.7137, -0.0081, -0.0193); a₂ = (-3.4726, 9.0720, 0.0196); a₃ = (-3.2640, -4.4321, 7.8957). The ground state is that of r²SCAN+rVV10 in VASP, at 600 eV on a 2×2×2 mesh, with 412 valence electrons.

```
       N       E                     dE             d eps       ncg     rms          rms(c)
DAV:   1    -0.421616982105E+03   -0.42162E+03   -0.92430E+00  6056   0.225E+01    0.335E+00
DAV:   2    -0.421631983437E+03   -0.15001E-01   -0.99307E-01  6664   0.604E+00    0.373E+00
DAV:   3    -0.421630770287E+03    0.12131E-02   -0.95951E-02  7352   0.163E+00    0.323E+00
DAV:   4    -0.421625921033E+03    0.48493E-02   -0.22915E-02  6696   0.126E+00    0.929E-01
DAV:   5    -0.421625522532E+03    0.39850E-03   -0.18033E-02  7120   0.784E-01    0.509E-01
DAV:   6    -0.421625923240E+03   -0.40071E-03   -0.39439E-03  6696   0.345E-01    0.510E-01
DAV:   7    -0.421625972493E+03   -0.49253E-04   -0.21758E-04  4728   0.217E-01    0.584E-01
DAV:   8    -0.421626058417E+03   -0.85924E-04   -0.21303E-03  5944   0.111E+00    0.396E-01
DAV:   9    -0.421626078871E+03   -0.20454E-04   -0.56901E-04  6440   0.156E-01    0.349E-01
DAV:  10    -0.421626037932E+03    0.40939E-04   -0.15339E-05  2920   0.595E-02    0.334E-01
DAV:  11    -0.421625889679E+03    0.14825E-03   -0.21068E-04  5480   0.290E-01    0.234E-01
DAV:  12    -0.421625898128E+03   -0.84483E-05   -0.60806E-05  3888   0.426E-02
   1 F= -.42162590E+03 E0= -.42162590E+03  d E =-.825177E-39
```

Its density was then held while many empty bands were found on other meshes. ε₂ is the sum of the squared dipoles of all the vertical transitions at each energy, broadened by Gaussians of 0.1 eV, since tetrahedra need too much memory in so large a cell. This treats electrons and holes as independent, so it has no excitons, no local fields and no transitions that need a phonon. These are the optical run's main settings.

```
ENCUT = 600
NBANDS = 407
ISMEAR = 0
SIGMA = 0.1
METAGGA = R2SCAN
LUSE_VDW = True
BPARAM = 11.95
CPARAM = 0.0093
ICHARG = 11
LOPTICS = True
OMEGAMAX = 120
NEDOS = 12001
CSHIFT = 1e-06
```

#### Convergence

On the 2×2×2 mesh VASP's real part begins with the static tensor:

```
  frequency dependent      REAL DIELECTRIC FUNCTION (independent particle, no local field effects) density-density
     E(ev)        X           Y           Z
    0.000000    1.962442    1.957986    1.942692
```

On the 3×3×3 mesh VASP's real part begins with the static tensor:

```
  frequency dependent      REAL DIELECTRIC FUNCTION (independent particle, no local field effects) density-density
     E(ev)        X           Y           Z
    0.000000    1.962445    1.958031    1.942729
```

| Mesh | Distinct points | Bands | Complete to (eV) | Least direct gap (eV) | ε₁(0) along x | Along y | Along z | Mean |
| --- | --- | --- | --- | --- | --- | --- | --- | --- |
| 2×2×2 | 8 | 416 | 28.51 | 6.961 | 1.962 | 1.958 | 1.943 | 1.954 |
| 3×3×3 | 14 | 416 | 28.44 | 6.961 | 1.962 | 1.958 | 1.943 | 1.954 |

A run is complete up to its top band's lowest level, measured from the valence top. VASP rounds the number of bands up to suit its processors, so two meshes can have unlike numbers. The finer mesh is the one used from here on. As a check, the static limit was also summed directly from the dipoles at the mesh's points, as ε = 1 + (8π e²/V) Σ w r²/ΔE, where r² is the squared dipole as a mean over x, y and z, with e² = 14.400 eV Å, V = 695.54 Å³ and w each point's weight with its spins. That gives 1.954, against 1.954 from VASP. Up to 26 eV, where both runs are complete, this sum is 1.852 on the coarser mesh and 1.852 on the finer. The table shows how this sum and the oscillator strengths build up with the transitions' energy.

| Up to (eV) | ε₁(0) so far | Electrons' worth of strength |
| --- | --- | --- |
| 7 | 1.000 | 0.00 |
| 8 | 1.008 | 0.26 |
| 9 | 1.065 | 2.35 |
| 10 | 1.119 | 4.79 |
| 11 | 1.155 | 6.83 |
| 12 | 1.249 | 13.13 |
| 13 | 1.340 | 20.23 |
| 14 | 1.399 | 25.63 |
| 16 | 1.502 | 37.32 |
| 18 | 1.585 | 49.39 |
| 20 | 1.644 | 60.19 |
| 22 | 1.725 | 78.32 |
| 24 | 1.805 | 99.49 |
| 26 | 1.852 | 114.06 |
| 28 | 1.903 | 133.15 |
| 30 | 1.936 | 147.04 |
| all | 1.954 | 158.99 |

A complete set of bands would give about the cell's 412 electrons, so 253 are missing, all in transitions above 28.44 eV. One electron's strength at the energy ΔE adds (4π e² ħ²/mV)/ΔE² = 1.98 eV²/ΔE² to the static permittivity. So the permittivity here is too low, by at most 253 × 1.98/28.44² = 0.62, and by less as far as those transitions lie higher.

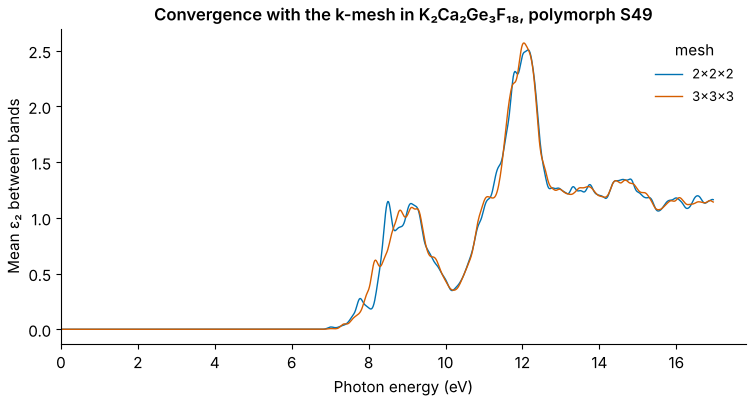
The mean ε₂ of transitions between bands on each k-mesh, as calculated, with no shift and no further smoothing.

#### The gap

The band edges were sought on the finer mesh and in a further run at the held density, at Γ and at the band edges' own points. These are VASP's levels in eV round the gap, where the edges and the least direct gap lie.

```
 k-point     2 :       0.0000   -0.3333    0.3333
  band No.  band energies     occupation
    205      -1.7796      2.00000
    206      -1.7056      2.00000
    207       5.6064      0.00000
    208       6.2586      0.00000
 k-point     1 :       0.0000    0.0000    0.0000
  band No.  band energies     occupation
    205      -1.7716      2.00000
    206      -1.7186      2.00000
    207       5.2424      0.00000
    208       6.3509      0.00000
```

So r²SCAN+rVV10 has the valence top at (0, -0.333, 0.333) and the conduction bottom at Γ, and its gap is 5.2424 − (-1.7056) = 6.948 eV. The least direct gap is 6.961 eV, at Γ.

A semilocal functional tends to make gaps too narrow, so the levels were calculated again in the hybrid HSE06. A gap needs fewer k-points than a spectrum does. It was run at 500 eV on a 2×2×2 mesh, with the band edges' own points added at no weight where the mesh lacks them. r²SCAN was run first with the same settings and no rVV10, to give the starting orbitals and a gap to compare with.

```
 k-point     7 :       0.0000    0.5000    0.5000
  band No.  band energies     occupation
    205      -1.7739      2.00000
    206      -1.6944      2.00000
    207       5.9568      0.00000
    208       6.0652      0.00000
 k-point     1 :       0.0000    0.0000    0.0000
  band No.  band energies     occupation
    205      -1.7632      2.00000
    206      -1.7103      2.00000
    207       5.3123      0.00000
    208       6.3675      0.00000
```

Its gap is 5.3123 − (-1.6944) = 7.007 eV, and its least direct gap among these few points 7.023 eV. The hybrid then took these settings and cycles.

```
ENCUT = 500
NBANDS = 216
GGA = PE
LHFCALC = True
HFSCREEN = 0.20787
PRECFOCK = Fast
```

```
       N       E                     dE             d eps       ncg     rms          rms(c)
DAV:   1    -0.348179363853E+03   -0.34818E+03   -0.41996E+00  6968   0.306E+01    0.583E+00
DAV:   2    -0.348288494140E+03   -0.10913E+00   -0.93513E-01  6568   0.426E+00    0.305E+00
DAV:   3    -0.348293944815E+03   -0.54507E-02   -0.48505E-02  7152   0.110E+00    0.221E+00
DAV:   4    -0.348292068316E+03    0.18765E-02   -0.18371E-03  2512   0.400E-01    0.165E+00
DAV:   5    -0.348291023179E+03    0.10451E-02   -0.11770E-03  2424   0.243E-01    0.124E+00
DAV:   6    -0.348290520744E+03    0.50244E-03   -0.10626E-03  2456   0.201E-01    0.915E-01
DAV:   7    -0.348290254293E+03    0.26645E-03   -0.63838E-04  2352   0.177E-01
   1 F= -.34829025E+03 E0= -.34829025E+03  d E =-.243130E-22
```

These are its levels at every point that was run.

```
 k-point     1 :       0.0000    0.0000    0.0000
  band No.  band energies     occupation
    205      -2.9098      2.00000
    206      -2.8534      2.00000
    207       5.6834      0.00000
    208       6.8953      0.00000
 k-point     2 :       0.5000    0.0000    0.0000
  band No.  band energies     occupation
    205      -2.9220      2.00000
    206      -2.8374      2.00000
    207       6.3901      0.00000
    208       6.4987      0.00000
 k-point     3 :       0.0000    0.5000    0.0000
  band No.  band energies     occupation
    205      -2.9048      2.00000
    206      -2.8471      2.00000
    207       6.4084      0.00000
    208       6.4414      0.00000
 k-point     4 :       0.5000    0.5000    0.0000
  band No.  band energies     occupation
    205      -2.8986      2.00000
    206      -2.8661      2.00000
    207       6.3138      0.00000
    208       6.5575      0.00000
 k-point     5 :       0.0000    0.0000    0.5000
  band No.  band energies     occupation
    205      -2.8956      2.00000
    206      -2.8600      2.00000
    207       6.4378      0.00000
    208       6.4451      0.00000
 k-point     6 :       0.5000    0.0000    0.5000
  band No.  band energies     occupation
    205      -2.9044      2.00000
    206      -2.8475      2.00000
    207       6.4096      0.00000
    208       6.4408      0.00000
 k-point     7 :       0.0000    0.5000    0.5000
  band No.  band energies     occupation
    205      -2.9226      2.00000
    206      -2.8369      2.00000
    207       6.3894      0.00000
    208       6.5009      0.00000
 k-point     8 :       0.5000    0.5000    0.5000
  band No.  band energies     occupation
    205      -2.9162      2.00000
    206      -2.8593      2.00000
    207       6.6799      0.00000
    208       6.7692      0.00000
 k-point     9 :       0.0000   -0.3333    0.3333
  band No.  band energies     occupation
    205      -2.9190      2.00000
    206      -2.8400      2.00000
    207       6.0635      0.00000
    208       6.7797      0.00000
```

The valence top lies at (0, 0.5, 0.5) and the conduction bottom at Γ, so the gap is 5.6834 − (-2.8369) = 8.520 eV. Among these points the least direct gap is 8.537 eV, at Γ. At the same settings the hybrid thus changes the gap by +1.514 eV. Those settings, with no rVV10, a lower cutoff and fewer points, take the gap from r²SCAN+rVV10's 6.948 to 7.007 eV, which no error bar here covers. Against the gap of the spectrum's own bands, HSE06's lies 8.5203 − 6.9480 = 1.5723 eV higher. Moving all their empty levels up by that puts their least direct gap at 6.961 + 1.572 = 8.53 eV.

For an error bar both were run again on a 1×1×1 mesh. First r²SCAN, then HSE06:

```
 k-point     2 :       0.0000   -0.3333    0.3333
  band No.  band energies     occupation
    205      -1.7696      2.00000
    206      -1.6963      2.00000
    207       5.6679      0.00000
    208       6.2881      0.00000
 k-point     1 :       0.0000    0.0000    0.0000
  band No.  band energies     occupation
    205      -1.7619      2.00000
    206      -1.7092      2.00000
    207       5.3136      0.00000
    208       6.3686      0.00000
```

```
 k-point     2 :       0.0000   -0.3333    0.3333
  band No.  band energies     occupation
    205      -2.9227      2.00000
    206      -2.8437      2.00000
    207       6.0684      0.00000
    208       6.7820      0.00000
 k-point     1 :       0.0000    0.0000    0.0000
  band No.  band energies     occupation
    205      -2.9127      2.00000
    206      -2.8559      2.00000
    207       5.6937      0.00000
    208       6.9008      0.00000
```

Here the gaps are 5.3136 − (-1.6963) = 7.010 eV and 5.6937 − (-2.8437) = 8.537 eV, so the hybrid's change is +1.527 eV. HSE06's gaps on the two meshes differ by |8.5203 − 8.5374| = 0.0171 eV.

Spin–orbit coupling was left out, since no p, d or f shell of arsenic or a heavier element makes up 5% of either band edge.

#### Which transitions are allowed

A transition's oscillator strength along an axis is f = ΔE |r|² / (ħ²/2m), with r the dipole between its two states, read from VASP's file WAVEDER. It is added up over degenerate levels, for one spin. ħ²/2m is 3.810 eV Å². Here and below, physical constants are CODATA's. V1 is the highest filled band and C1 the lowest empty one. Here a transition counts as allowed if f reaches 0.05 along some axis, as forbidden if it stays under 0.001, and as weak in between. These are the lowest at the points of the further run, among those from at most the 11 highest filled bands to at most the 7 lowest empty ones, with r²SCAN+rVV10's own energies.

At Γ:

| ΔE (eV) | From | To | r² along x, y, z (Å²) | f along x | f along y | f along z | Kind |
| --- | --- | --- | --- | --- | --- | --- | --- |
| 6.961 | V1 (F p 99%) | C1 (Ge s 38%, F p 21%, F s 17%, K s 12% and Ca s 11%) | 0.0045, 0.0015, 0.0025 | 0.0083 | 0.0027 | 0.0046 | weak |
| 7.014 | V2 (F p 99%) | C1 (Ge s 38%, F p 21%, F s 17%, K s 12% and Ca s 11%) | 0.0129, 0.0287, 0.0000 | 0.0238 | 0.0529 | 0.0000 | allowed |
| 7.107 | V3 (F p 100%) | C1 (Ge s 38%, F p 21%, F s 17%, K s 12% and Ca s 11%) | 0.0036, 0.0017, 0.0003 | 0.0068 | 0.0032 | 0.0005 | weak |
| 7.147 | V4 (F p 99%) | C1 (Ge s 38%, F p 21%, F s 17%, K s 12% and Ca s 11%) | 0.0006, 0.0004, 0.0072 | 0.0011 | 0.0007 | 0.0136 | weak |
| 7.151 | V5 (F p 99%) | C1 (Ge s 38%, F p 21%, F s 17%, K s 12% and Ca s 11%) | 0.0005, 0.0009, 0.0000 | 0.0010 | 0.0017 | 0.0000 | weak |
| 7.217 | V6 (F p 100%) | C1 (Ge s 38%, F p 21%, F s 17%, K s 12% and Ca s 11%) | 0.0047, 0.0023, 0.0068 | 0.0089 | 0.0043 | 0.0129 | weak |
| 7.230 | V7 (F p 100%) | C1 (Ge s 38%, F p 21%, F s 17%, K s 12% and Ca s 11%) | 0.0000, 0.0000, 0.0000 | 0.0000 | 0.0000 | 0.0000 | forbidden |
| 7.249 | V8 (F p 100%) | C1 (Ge s 38%, F p 21%, F s 17%, K s 12% and Ca s 11%) | 0.0013, 0.0031, 0.0000 | 0.0024 | 0.0058 | 0.0000 | weak |
| 7.259 | V9 (F p 99%) | C1 (Ge s 38%, F p 21%, F s 17%, K s 12% and Ca s 11%) | 0.0003, 0.0001, 0.0047 | 0.0005 | 0.0002 | 0.0090 | weak |
| 7.301 | V10+11 (F p 99%) | C1 (Ge s 38%, F p 21%, F s 17%, K s 12% and Ca s 11%) | 0.0006, 0.0012, 0.0075 | 0.0011 | 0.0023 | 0.0144 | weak |
| 8.069 | V1 (F p 99%) | C2 (Ge s 46%, F p 33% and Ca d 10%) | 0.0016, 0.0007, 0.0000 | 0.0033 | 0.0015 | 0.0000 | weak |
| 8.123 | V2 (F p 99%) | C2 (Ge s 46%, F p 33% and Ca d 10%) | 0.0002, 0.0006, 0.0000 | 0.0004 | 0.0012 | 0.0000 | weak |

At (0, -0.333, 0.333):

| ΔE (eV) | From | To | r² along x, y, z (Å²) | f along x | f along y | f along z | Kind |
| --- | --- | --- | --- | --- | --- | --- | --- |
| 7.312 | V1 (F p 99%) | C1 (Ge s 39%, F p 26% and F s 15%) | 0.0056, 0.0000, 0.0006 | 0.0108 | 0.0001 | 0.0012 | weak |
| 7.386 | V2 (F p 99%) | C1 (Ge s 39%, F p 26% and F s 15%) | 0.0054, 0.0091, 0.0002 | 0.0105 | 0.0176 | 0.0003 | weak |
| 7.491 | V3 (F p 99%) | C1 (Ge s 39%, F p 26% and F s 15%) | 0.0000, 0.0011, 0.0014 | 0.0001 | 0.0021 | 0.0028 | weak |
| 7.510 | V4 (F p 99%) | C1 (Ge s 39%, F p 26% and F s 15%) | 0.0008, 0.0013, 0.0010 | 0.0015 | 0.0025 | 0.0020 | weak |
| 7.524 | V5 (F p 99%) | C1 (Ge s 39%, F p 26% and F s 15%) | 0.0057, 0.0003, 0.0023 | 0.0112 | 0.0006 | 0.0045 | weak |
| 7.566 | V6 (F p 100%) | C1 (Ge s 39%, F p 26% and F s 15%) | 0.0022, 0.0022, 0.0037 | 0.0043 | 0.0043 | 0.0073 | weak |
| 7.573 | V7 (F p 100%) | C1 (Ge s 39%, F p 26% and F s 15%) | 0.0004, 0.0001, 0.0006 | 0.0008 | 0.0003 | 0.0012 | weak |
| 7.618 | V8 (F p 99%) | C1 (Ge s 39%, F p 26% and F s 15%) | 0.0002, 0.0002, 0.0030 | 0.0004 | 0.0004 | 0.0060 | weak |
| 7.634 | V9 (F p 99%) | C1 (Ge s 39%, F p 26% and F s 15%) | 0.0018, 0.0016, 0.0046 | 0.0036 | 0.0032 | 0.0093 | weak |
| 7.650 | V10 (F p 99%) | C1 (Ge s 39%, F p 26% and F s 15%) | 0.0002, 0.0015, 0.0101 | 0.0003 | 0.0029 | 0.0204 | weak |
| 7.669 | V11 (F p 99%) | C1 (Ge s 39%, F p 26% and F s 15%) | 0.0006, 0.0004, 0.0008 | 0.0012 | 0.0008 | 0.0016 | weak |
| 7.964 | V1 (F p 99%) | C2 (Ge s 44% and F p 33%) | 0.0050, 0.0003, 0.0001 | 0.0104 | 0.0005 | 0.0001 | weak |

The lowest transition, at Γ, goes from F p 99% to Ge s 38%, F p 21%, F s 17%, K s 12% and Ca s 11%. It is weak, with f = 0.008 along x. The lowest allowed one at the points listed lies 0.053 eV higher, at Γ.

#### The spectrum

These are rows of VASP's imaginary part, every 0.1 eV and then every 0.5, on the 3×3×3 mesh, from just under the gap, before any shift.

```
  frequency dependent IMAGINARY DIELECTRIC FUNCTION (independent particle, no local field effects) density-density
     E(ev)      X         Y         Z
    6.700000    0.000002    0.000001    0.000001
    6.800000    0.000162    0.000139    0.000064
    6.900000    0.002288    0.003032    0.000599
    7.000000    0.006106    0.010286    0.001082
    7.100000    0.004484    0.006119    0.003153
    7.200000    0.007879    0.007964    0.011298
    7.300000    0.031047    0.045226    0.027078
    7.400000    0.042507    0.072299    0.027798
    7.500000    0.049181    0.064524    0.061365
    7.600000    0.066908    0.084103    0.149072
    7.700000    0.099086    0.115727    0.171926
    7.800000    0.154838    0.174841    0.163662
    7.900000    0.214281    0.272793    0.312239
    8.000000    0.322137    0.393348    0.384154
    8.100000    0.539022    0.568805    0.490591
    8.200000    0.636096    0.576422    0.606522
    8.300000    0.597784    0.572930    0.520024
    8.400000    0.614388    0.664741    0.612550
    8.500000    0.649314    0.702043    0.795291
    8.600000    0.798328    0.820109    0.932678
    8.700000    0.984165    0.955466    0.967634
    8.800000    1.048057    1.016818    1.128850
    8.900000    1.002000    1.006780    1.059499
    9.000000    1.037762    1.025332    0.999229
    9.100000    1.104756    1.059943    1.104450
    9.200000    1.108233    1.038515    1.111362
    9.300000    1.169833    1.076611    0.966204
    9.400000    1.056735    0.958530    0.717981
    9.500000    0.819819    0.773610    0.613590
    9.600000    0.688072    0.681782    0.592078
    9.700000    0.678608    0.667067    0.589350
    9.800000    0.641366    0.625588    0.519791
    9.900000    0.566788    0.539216    0.408445
   10.000000    0.484042    0.472303    0.349675
   10.100000    0.397771    0.394517    0.334173
   10.200000    0.363233    0.371237    0.316571
   10.300000    0.359731    0.376307    0.361406
   10.400000    0.404590    0.412731    0.461363
   10.500000    0.486999    0.495442    0.541035
   10.600000    0.592561    0.614398    0.571841
   10.700000    0.731387    0.767108    0.599153
   10.800000    0.915419    0.947022    0.803171
   10.900000    1.061124    1.064757    1.001499
   11.000000    1.152864    1.142471    1.156289
   11.100000    1.185772    1.147009    1.246817
   11.200000    1.200453    1.153351    1.184299
   11.300000    1.178462    1.201419    1.213792
   11.400000    1.269658    1.366055    1.336619
   11.500000    1.493010    1.606067    1.657372
   11.600000    1.782704    1.940166    1.970528
   11.700000    2.072855    2.168901    2.182566
   11.800000    2.196850    2.176943    2.276335
   11.900000    2.386935    2.265446    2.399184
   12.000000    2.616646    2.431877    2.604081
   12.100000    2.652528    2.491818    2.486626
   12.200000    2.642276    2.465021    2.312012
   12.300000    2.445048    2.300852    1.988826
   12.400000    2.002222    1.893772    1.630717
   12.500000    1.676159    1.505050    1.483212
   12.600000    1.512246    1.349048    1.409218
   12.700000    1.380615    1.252254    1.250607
   12.800000    1.335428    1.237153    1.201278
   12.900000    1.310936    1.260662    1.174126
   13.000000    1.290161    1.292823    1.184623
   13.100000    1.216568    1.255037    1.214674
   13.200000    1.214417    1.241436    1.179350
   13.300000    1.249406    1.227309    1.167993
   13.400000    1.291455    1.238624    1.207475
   13.500000    1.305646    1.244305    1.259861
   13.600000    1.288050    1.220567    1.294110
   13.700000    1.305972    1.251302    1.285583
   13.800000    1.301455    1.303896    1.190261
   13.900000    1.273233    1.293599    1.103042
   14.000000    1.244105    1.271105    1.080077
   14.100000    1.213355    1.258822    1.088658
   14.200000    1.209688    1.246763    1.134260
   14.300000    1.268053    1.305215    1.228614
   14.400000    1.331019    1.343457    1.315700
   14.500000    1.349950    1.330115    1.274107
   14.600000    1.368303    1.321544    1.274593
   14.700000    1.387132    1.334620    1.285924
   14.800000    1.371129    1.323885    1.244145
   14.900000    1.354184    1.334941    1.210880
   15.000000    1.321955    1.308903    1.125974
   15.100000    1.304762    1.272187    1.106318
   15.200000    1.298025    1.252643    1.114725
   15.300000    1.240263    1.193520    1.111048
   15.400000    1.161108    1.115348    1.083507
   15.500000    1.118702    1.061756    1.046496
   15.600000    1.163195    1.079615    0.993220
   15.700000    1.231364    1.135276    0.956153
   15.800000    1.246885    1.167213    1.012946
   15.900000    1.218661    1.148362    1.096577
   16.000000    1.225274    1.163580    1.086659
   16.100000    1.250051    1.201062    1.080336
   16.200000    1.195549    1.161802    1.080794
   16.300000    1.149356    1.138381    1.067376
   16.400000    1.145605    1.161482    1.057106
   16.500000    1.148075    1.168919    1.090006
   16.600000    1.145633    1.141463    1.143722
   16.700000    1.135978    1.142867    1.129186
   16.800000    1.134697    1.185866    1.103306
   16.900000    1.134970    1.204267    1.123038
   17.000000    1.109124    1.165361    1.138564
   17.500000    1.068419    1.061973    1.124985
   18.000000    0.926538    0.937462    0.915513
   18.500000    0.855909    0.862128    0.793320
   19.000000    0.817947    0.837525    0.837113
   19.500000    0.936468    0.958873    0.922437
   20.000000    0.975070    0.948926    1.025951
   20.500000    1.036069    1.062218    1.229751
   21.000000    1.456489    1.427467    1.575985
   21.500000    1.583492    1.711865    1.567843
   22.000000    1.588213    1.749594    1.769960
   22.500000    1.482145    1.500928    1.478942
   23.000000    1.511197    1.514832    1.621349
```

Every transition under 30 eV was moved up by the 1.572 eV that brings the gap to HSE06's, with its dipole kept, and ε₁ was found again. That takes the mean static permittivity from 1.95 to 1.86, with principal values from 1.85 to 1.88.

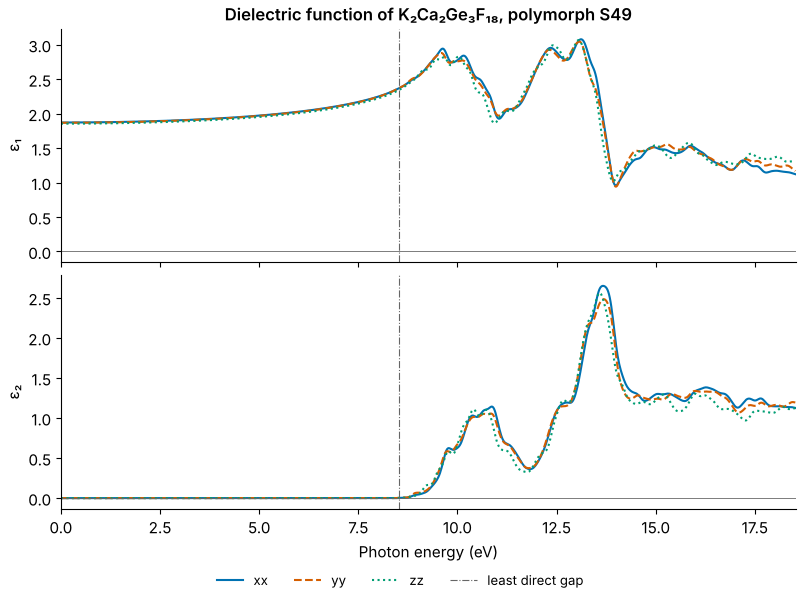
The real (top) and imaginary (bottom) diagonal parts of the dielectric tensor from independent transitions in r²SCAN+rVV10, moved up by 1.57 eV to HSE06's gap, smoothed by 0.05 eV.

The table gives the tensor that results, in the axes above, each value as a mean over 0.02 eV. The complex index is n + ik = √ε, the absorption coefficient is α = 4πk/λ, and the reflectance face on is |(√ε − 1)/(√ε + 1)|². In the table n, k and α are those of the mean of the tensor's diagonal, and R is the mean over its three principal polarisations.

| Energy (eV) | ε₁ xx | ε₁ yy | ε₁ zz | ε₁ xy | ε₁ xz | ε₁ yz | ε₂ xx | ε₂ yy | ε₂ zz | ε₂ xy | ε₂ xz | ε₂ yz | n | k | α (1/µm) | R (%) |
| --- | --- | --- | --- | --- | --- | --- | --- | --- | --- | --- | --- | --- | --- | --- | --- | --- |
| 0.0 | 1.87 | 1.87 | 1.85 | -0.01 | 0.00 | 0.00 | 0.00 | 0.00 | 0.00 | 0.00 | 0.00 | 0.00 | 1.366 | 0.000 | 0.00 | 2.4 |
| 0.5 | 1.87 | 1.87 | 1.86 | -0.01 | 0.00 | 0.00 | 0.00 | 0.00 | 0.00 | 0.00 | 0.00 | 0.00 | 1.366 | 0.000 | 0.00 | 2.4 |
| 1.0 | 1.88 | 1.87 | 1.86 | -0.01 | 0.00 | 0.00 | 0.00 | 0.00 | 0.00 | 0.00 | 0.00 | 0.00 | 1.367 | 0.000 | 0.00 | 2.4 |
| 1.5 | 1.88 | 1.88 | 1.86 | -0.01 | 0.00 | 0.00 | 0.00 | 0.00 | 0.00 | 0.00 | 0.00 | 0.00 | 1.368 | 0.000 | 0.00 | 2.4 |
| 2.0 | 1.89 | 1.88 | 1.87 | -0.01 | 0.00 | 0.00 | 0.00 | 0.00 | 0.00 | 0.00 | 0.00 | 0.00 | 1.371 | 0.000 | 0.00 | 2.4 |
| 2.5 | 1.89 | 1.89 | 1.88 | -0.01 | 0.00 | 0.00 | 0.00 | 0.00 | 0.00 | 0.00 | 0.00 | 0.00 | 1.374 | 0.000 | 0.00 | 2.5 |
| 3.0 | 1.90 | 1.90 | 1.89 | -0.01 | 0.00 | 0.00 | 0.00 | 0.00 | 0.00 | 0.00 | 0.00 | 0.00 | 1.377 | 0.000 | 0.00 | 2.5 |
| 3.5 | 1.92 | 1.91 | 1.90 | -0.01 | 0.00 | 0.00 | 0.00 | 0.00 | 0.00 | 0.00 | 0.00 | 0.00 | 1.382 | 0.000 | 0.00 | 2.6 |
| 4.0 | 1.93 | 1.93 | 1.91 | -0.01 | 0.00 | 0.00 | 0.00 | 0.00 | 0.00 | 0.00 | 0.00 | 0.00 | 1.387 | 0.000 | 0.00 | 2.6 |
| 4.5 | 1.95 | 1.95 | 1.93 | -0.01 | 0.00 | 0.00 | 0.00 | 0.00 | 0.00 | 0.00 | 0.00 | 0.00 | 1.394 | 0.000 | 0.00 | 2.7 |
| 5.0 | 1.97 | 1.97 | 1.95 | -0.01 | 0.00 | 0.00 | 0.00 | 0.00 | 0.00 | 0.00 | 0.00 | 0.00 | 1.401 | 0.000 | 0.00 | 2.8 |
| 5.5 | 2.00 | 1.99 | 1.98 | -0.01 | 0.00 | 0.00 | 0.00 | 0.00 | 0.00 | 0.00 | 0.00 | 0.00 | 1.410 | 0.000 | 0.00 | 2.9 |
| 6.0 | 2.03 | 2.02 | 2.01 | -0.01 | 0.00 | 0.00 | 0.00 | 0.00 | 0.00 | 0.00 | 0.00 | 0.00 | 1.421 | 0.000 | 0.00 | 3.0 |
| 6.5 | 2.07 | 2.06 | 2.04 | -0.01 | 0.00 | 0.00 | 0.00 | 0.00 | 0.00 | 0.00 | 0.00 | 0.00 | 1.434 | 0.000 | 0.00 | 3.2 |
| 7.0 | 2.11 | 2.11 | 2.09 | -0.01 | 0.00 | 0.00 | 0.00 | 0.00 | 0.00 | 0.00 | 0.00 | 0.00 | 1.450 | 0.000 | 0.00 | 3.4 |
| 7.5 | 2.17 | 2.17 | 2.15 | -0.01 | 0.00 | 0.00 | 0.00 | 0.00 | 0.00 | 0.00 | 0.00 | 0.00 | 1.470 | 0.000 | 0.00 | 3.6 |
| 7.6 | 2.18 | 2.18 | 2.16 | -0.01 | 0.00 | 0.00 | 0.00 | 0.00 | 0.00 | 0.00 | 0.00 | 0.00 | 1.474 | 0.000 | 0.00 | 3.7 |
| 7.7 | 2.20 | 2.19 | 2.17 | -0.01 | 0.00 | 0.00 | 0.00 | 0.00 | 0.00 | 0.00 | 0.00 | 0.00 | 1.479 | 0.000 | 0.00 | 3.7 |
| 7.8 | 2.21 | 2.21 | 2.19 | -0.01 | 0.00 | 0.00 | 0.00 | 0.00 | 0.00 | 0.00 | 0.00 | 0.00 | 1.484 | 0.000 | 0.00 | 3.8 |
| 7.9 | 2.23 | 2.23 | 2.20 | -0.01 | 0.00 | 0.00 | 0.00 | 0.00 | 0.00 | 0.00 | 0.00 | 0.00 | 1.490 | 0.000 | 0.00 | 3.9 |
| 8.0 | 2.25 | 2.24 | 2.22 | 0.00 | 0.00 | 0.00 | 0.00 | 0.00 | 0.00 | 0.00 | 0.00 | 0.00 | 1.496 | 0.000 | 0.00 | 3.9 |
| 8.1 | 2.27 | 2.26 | 2.24 | 0.00 | 0.00 | 0.00 | 0.00 | 0.00 | 0.00 | 0.00 | 0.00 | 0.00 | 1.502 | 0.000 | 0.00 | 4.0 |
| 8.2 | 2.29 | 2.28 | 2.26 | 0.00 | 0.00 | 0.00 | 0.00 | 0.00 | 0.00 | 0.00 | 0.00 | 0.00 | 1.509 | 0.000 | 0.00 | 4.1 |
| 8.3 | 2.31 | 2.31 | 2.28 | 0.00 | 0.00 | 0.00 | 0.00 | 0.00 | 0.00 | 0.00 | 0.00 | 0.00 | 1.516 | 0.000 | 0.00 | 4.2 |
| 8.4 | 2.33 | 2.33 | 2.31 | 0.00 | 0.00 | 0.00 | 0.00 | 0.00 | 0.00 | 0.00 | 0.00 | 0.00 | 1.525 | 0.000 | 0.00 | 4.3 |
| 8.5 | 2.36 | 2.36 | 2.34 | 0.00 | 0.00 | 0.00 | 0.00 | 0.00 | 0.00 | 0.00 | 0.00 | 0.00 | 1.534 | 0.000 | 0.00 | 4.4 |
| 8.6 | 2.39 | 2.39 | 2.37 | 0.00 | 0.00 | 0.00 | 0.01 | 0.01 | 0.00 | 0.01 | 0.00 | 0.00 | 1.543 | 0.002 | 0.17 | 4.6 |
| 8.7 | 2.42 | 2.42 | 2.41 | 0.00 | 0.00 | 0.00 | 0.00 | 0.01 | 0.00 | 0.00 | 0.00 | 0.00 | 1.555 | 0.001 | 0.13 | 4.7 |
| 8.8 | 2.47 | 2.48 | 2.45 | 0.01 | 0.00 | 0.00 | 0.01 | 0.01 | 0.02 | 0.00 | 0.00 | 0.00 | 1.571 | 0.004 | 0.40 | 4.9 |
| 8.9 | 2.51 | 2.52 | 2.49 | 0.02 | 0.00 | 0.00 | 0.04 | 0.06 | 0.03 | 0.03 | 0.01 | 0.00 | 1.583 | 0.014 | 1.22 | 5.1 |
| 9.0 | 2.54 | 2.53 | 2.55 | -0.01 | 0.00 | 0.00 | 0.04 | 0.07 | 0.03 | 0.03 | 0.00 | 0.00 | 1.593 | 0.015 | 1.36 | 5.2 |
| 9.1 | 2.59 | 2.58 | 2.62 | -0.01 | 0.00 | 0.00 | 0.06 | 0.07 | 0.08 | 0.02 | 0.00 | 0.00 | 1.613 | 0.022 | 1.99 | 5.5 |
| 9.2 | 2.65 | 2.65 | 2.64 | 0.00 | 0.00 | 0.00 | 0.07 | 0.09 | 0.16 | 0.02 | 0.00 | 0.00 | 1.627 | 0.033 | 3.09 | 5.7 |
| 9.3 | 2.73 | 2.72 | 2.65 | -0.01 | 0.00 | 0.00 | 0.11 | 0.13 | 0.16 | 0.02 | 0.00 | 0.00 | 1.643 | 0.041 | 3.84 | 5.9 |
| 9.4 | 2.78 | 2.80 | 2.77 | 0.02 | 0.01 | 0.00 | 0.17 | 0.20 | 0.19 | 0.04 | 0.01 | 0.00 | 1.670 | 0.056 | 5.36 | 6.3 |
| 9.5 | 2.86 | 2.85 | 2.79 | -0.02 | 0.01 | -0.01 | 0.24 | 0.30 | 0.35 | 0.08 | 0.01 | 0.00 | 1.686 | 0.088 | 8.46 | 6.6 |
| 9.6 | 2.96 | 2.90 | 2.79 | -0.07 | 0.01 | -0.01 | 0.36 | 0.43 | 0.38 | 0.09 | 0.01 | -0.01 | 1.702 | 0.115 | 11.16 | 6.9 |
| 9.7 | 2.91 | 2.81 | 2.83 | -0.13 | 0.03 | -0.02 | 0.60 | 0.60 | 0.55 | 0.00 | 0.04 | -0.02 | 1.697 | 0.171 | 16.85 | 7.1 |
| 9.8 | 2.75 | 2.72 | 2.68 | -0.04 | -0.02 | 0.01 | 0.63 | 0.57 | 0.59 | -0.08 | 0.06 | -0.04 | 1.658 | 0.180 | 17.89 | 6.6 |
| 9.9 | 2.74 | 2.77 | 2.74 | 0.04 | -0.04 | 0.03 | 0.59 | 0.60 | 0.53 | 0.00 | 0.02 | -0.01 | 1.668 | 0.172 | 17.23 | 6.7 |
| 10.0 | 2.77 | 2.75 | 2.84 | -0.02 | -0.02 | 0.01 | 0.62 | 0.68 | 0.66 | 0.07 | 0.00 | 0.00 | 1.681 | 0.194 | 19.69 | 6.9 |
| 10.1 | 2.83 | 2.78 | 2.81 | -0.07 | 0.01 | -0.01 | 0.68 | 0.73 | 0.85 | 0.06 | 0.02 | -0.01 | 1.690 | 0.223 | 22.80 | 7.2 |
| 10.2 | 2.85 | 2.76 | 2.67 | -0.11 | -0.01 | 0.01 | 0.86 | 0.87 | 0.94 | 0.01 | 0.06 | -0.04 | 1.682 | 0.265 | 27.36 | 7.4 |
| 10.3 | 2.73 | 2.67 | 2.65 | -0.08 | -0.04 | 0.03 | 1.00 | 0.97 | 1.00 | -0.04 | 0.05 | -0.04 | 1.664 | 0.298 | 31.15 | 7.4 |
| 10.4 | 2.57 | 2.54 | 2.46 | -0.04 | -0.07 | 0.05 | 1.04 | 1.02 | 1.14 | -0.03 | 0.04 | -0.03 | 1.622 | 0.329 | 34.71 | 7.1 |
| 10.5 | 2.51 | 2.46 | 2.30 | -0.07 | -0.09 | 0.06 | 1.00 | 1.00 | 1.04 | 0.01 | 0.02 | -0.02 | 1.589 | 0.319 | 33.91 | 6.6 |
| 10.6 | 2.49 | 2.42 | 2.32 | -0.10 | -0.10 | 0.07 | 1.06 | 1.04 | 1.02 | -0.02 | -0.02 | 0.01 | 1.586 | 0.328 | 35.20 | 6.6 |
| 10.7 | 2.37 | 2.30 | 2.21 | -0.09 | -0.07 | 0.05 | 1.11 | 1.05 | 1.12 | -0.07 | -0.08 | 0.05 | 1.555 | 0.352 | 38.12 | 6.5 |
| 10.8 | 2.30 | 2.25 | 2.01 | -0.07 | 0.01 | 0.00 | 1.12 | 1.04 | 1.08 | -0.09 | -0.07 | 0.05 | 1.520 | 0.355 | 38.88 | 6.1 |
| 10.9 | 2.12 | 2.10 | 1.85 | -0.04 | 0.00 | 0.00 | 1.16 | 1.06 | 0.90 | -0.13 | 0.01 | -0.01 | 1.465 | 0.356 | 39.29 | 5.5 |
| 11.0 | 1.92 | 1.96 | 1.89 | 0.05 | -0.04 | 0.03 | 0.99 | 0.90 | 0.68 | -0.12 | -0.01 | 0.01 | 1.419 | 0.302 | 33.69 | 4.5 |
| 11.1 | 1.93 | 1.99 | 1.99 | 0.07 | -0.03 | 0.02 | 0.77 | 0.74 | 0.60 | -0.04 | -0.01 | 0.01 | 1.425 | 0.247 | 27.83 | 4.1 |
| 11.2 | 2.04 | 2.06 | 2.05 | 0.03 | -0.05 | 0.03 | 0.68 | 0.68 | 0.60 | 0.00 | 0.00 | 0.00 | 1.448 | 0.225 | 25.55 | 4.2 |
| 11.3 | 2.07 | 2.08 | 2.03 | 0.01 | -0.08 | 0.05 | 0.67 | 0.66 | 0.58 | -0.01 | -0.05 | 0.03 | 1.452 | 0.220 | 25.21 | 4.2 |
| 11.4 | 2.06 | 2.07 | 2.03 | 0.00 | -0.04 | 0.03 | 0.62 | 0.60 | 0.49 | -0.03 | -0.10 | 0.07 | 1.447 | 0.196 | 22.69 | 4.0 |
| 11.5 | 2.09 | 2.11 | 2.11 | 0.02 | 0.03 | -0.02 | 0.54 | 0.52 | 0.38 | -0.04 | -0.09 | 0.06 | 1.460 | 0.165 | 19.26 | 4.0 |
| 11.6 | 2.14 | 2.17 | 2.23 | 0.03 | 0.05 | -0.03 | 0.46 | 0.45 | 0.34 | -0.01 | -0.04 | 0.03 | 1.483 | 0.141 | 16.55 | 4.1 |
| 11.7 | 2.25 | 2.27 | 2.33 | 0.03 | 0.04 | -0.03 | 0.38 | 0.38 | 0.33 | 0.00 | -0.01 | 0.01 | 1.516 | 0.120 | 14.25 | 4.4 |
| 11.8 | 2.38 | 2.40 | 2.46 | 0.02 | 0.02 | -0.02 | 0.36 | 0.37 | 0.32 | 0.02 | 0.00 | 0.00 | 1.557 | 0.113 | 13.49 | 4.9 |
| 11.9 | 2.52 | 2.52 | 2.59 | 0.00 | 0.02 | -0.01 | 0.37 | 0.38 | 0.39 | 0.02 | 0.00 | 0.00 | 1.600 | 0.118 | 14.25 | 5.5 |
| 12.0 | 2.66 | 2.66 | 2.66 | 0.00 | 0.03 | -0.02 | 0.43 | 0.43 | 0.49 | 0.01 | 0.01 | -0.01 | 1.637 | 0.137 | 16.68 | 6.1 |
| 12.1 | 2.78 | 2.78 | 2.70 | 0.00 | 0.04 | -0.02 | 0.51 | 0.53 | 0.55 | 0.01 | 0.05 | -0.04 | 1.667 | 0.159 | 19.53 | 6.6 |
| 12.2 | 2.88 | 2.88 | 2.76 | 0.00 | -0.03 | 0.02 | 0.63 | 0.65 | 0.57 | 0.03 | 0.09 | -0.06 | 1.695 | 0.182 | 22.50 | 7.1 |
| 12.3 | 2.96 | 2.94 | 2.92 | -0.02 | -0.08 | 0.06 | 0.78 | 0.82 | 0.64 | 0.04 | 0.05 | -0.03 | 1.728 | 0.216 | 26.95 | 7.7 |
| 12.4 | 2.95 | 2.91 | 3.01 | -0.06 | -0.08 | 0.06 | 0.96 | 0.99 | 0.88 | 0.02 | 0.01 | -0.01 | 1.741 | 0.271 | 34.00 | 8.2 |
| 12.5 | 2.90 | 2.85 | 2.96 | -0.05 | -0.08 | 0.05 | 1.09 | 1.09 | 1.03 | 0.00 | 0.01 | -0.01 | 1.732 | 0.310 | 39.21 | 8.4 |
| 12.6 | 2.82 | 2.78 | 2.91 | -0.05 | -0.11 | 0.07 | 1.17 | 1.15 | 1.20 | -0.02 | -0.01 | 0.01 | 1.718 | 0.341 | 43.49 | 8.4 |
| 12.7 | 2.78 | 2.76 | 2.77 | -0.02 | -0.11 | 0.07 | 1.19 | 1.14 | 1.23 | -0.06 | -0.06 | 0.04 | 1.702 | 0.349 | 44.93 | 8.3 |
| 12.8 | 2.77 | 2.82 | 2.80 | 0.06 | -0.09 | 0.06 | 1.19 | 1.16 | 1.18 | -0.05 | -0.07 | 0.05 | 1.707 | 0.345 | 44.77 | 8.3 |
| 12.9 | 2.87 | 2.94 | 2.91 | 0.09 | -0.11 | 0.07 | 1.19 | 1.24 | 1.24 | 0.07 | -0.10 | 0.07 | 1.740 | 0.351 | 45.86 | 8.8 |
| 13.0 | 3.01 | 3.02 | 3.06 | 0.01 | -0.06 | 0.04 | 1.33 | 1.43 | 1.41 | 0.13 | -0.16 | 0.11 | 1.784 | 0.389 | 51.21 | 9.7 |
| 13.1 | 3.09 | 3.07 | 3.07 | -0.03 | 0.00 | 0.00 | 1.57 | 1.70 | 1.75 | 0.17 | -0.14 | 0.09 | 1.814 | 0.461 | 61.18 | 10.8 |
| 13.2 | 3.05 | 2.91 | 2.90 | -0.18 | 0.00 | 0.00 | 1.87 | 2.02 | 2.04 | 0.21 | -0.15 | 0.10 | 1.804 | 0.548 | 73.35 | 11.7 |
| 13.3 | 2.86 | 2.63 | 2.65 | -0.31 | 0.07 | -0.04 | 2.13 | 2.19 | 2.22 | 0.09 | -0.15 | 0.11 | 1.759 | 0.619 | 83.45 | 12.1 |
| 13.4 | 2.69 | 2.44 | 2.45 | -0.33 | 0.07 | -0.05 | 2.22 | 2.17 | 2.29 | -0.07 | -0.07 | 0.05 | 1.717 | 0.649 | 88.15 | 12.0 |
| 13.5 | 2.56 | 2.35 | 2.28 | -0.27 | 0.02 | -0.01 | 2.47 | 2.32 | 2.48 | -0.20 | -0.12 | 0.08 | 1.704 | 0.711 | 97.23 | 12.8 |
| 13.6 | 2.19 | 2.09 | 1.84 | -0.13 | 0.11 | -0.08 | 2.65 | 2.45 | 2.60 | -0.24 | -0.17 | 0.11 | 1.631 | 0.787 | 108.54 | 13.5 |
| 13.7 | 1.83 | 1.77 | 1.47 | -0.08 | 0.20 | -0.14 | 2.65 | 2.50 | 2.43 | -0.20 | -0.13 | 0.09 | 1.539 | 0.821 | 114.01 | 13.6 |
| 13.8 | 1.46 | 1.43 | 1.19 | -0.05 | 0.31 | -0.21 | 2.61 | 2.43 | 2.24 | -0.22 | 0.00 | 0.00 | 1.439 | 0.843 | 117.92 | 13.7 |
| 13.9 | 1.05 | 1.06 | 1.00 | 0.00 | 0.19 | -0.13 | 2.35 | 2.22 | 1.89 | -0.17 | 0.23 | -0.16 | 1.309 | 0.823 | 115.92 | 12.9 |
| 14.0 | 0.93 | 0.90 | 1.06 | -0.04 | -0.01 | 0.01 | 1.88 | 1.76 | 1.56 | -0.18 | 0.21 | -0.14 | 1.213 | 0.714 | 101.31 | 10.2 |
| 14.1 | 1.05 | 1.06 | 1.18 | 0.02 | -0.09 | 0.07 | 1.62 | 1.44 | 1.47 | -0.23 | 0.10 | -0.07 | 1.217 | 0.620 | 88.64 | 8.2 |
| 14.2 | 1.12 | 1.19 | 1.17 | 0.09 | -0.08 | 0.06 | 1.47 | 1.32 | 1.36 | -0.20 | 0.01 | 0.00 | 1.218 | 0.568 | 81.74 | 7.1 |
| 14.3 | 1.23 | 1.32 | 1.26 | 0.12 | -0.05 | 0.03 | 1.37 | 1.25 | 1.23 | -0.16 | -0.02 | 0.02 | 1.239 | 0.517 | 74.97 | 6.2 |
| 14.4 | 1.30 | 1.42 | 1.34 | 0.16 | -0.02 | 0.01 | 1.32 | 1.24 | 1.19 | -0.12 | -0.05 | 0.03 | 1.264 | 0.495 | 72.28 | 6.0 |
| 14.5 | 1.35 | 1.47 | 1.41 | 0.17 | 0.02 | -0.02 | 1.31 | 1.28 | 1.17 | -0.06 | -0.04 | 0.03 | 1.284 | 0.488 | 71.77 | 5.9 |
| 14.6 | 1.35 | 1.45 | 1.47 | 0.14 | 0.03 | -0.02 | 1.27 | 1.28 | 1.19 | 0.02 | -0.02 | 0.01 | 1.286 | 0.485 | 71.70 | 5.9 |
| 14.7 | 1.42 | 1.46 | 1.46 | 0.06 | 0.02 | -0.02 | 1.21 | 1.25 | 1.21 | 0.06 | -0.01 | 0.01 | 1.292 | 0.473 | 70.40 | 5.6 |
| 14.8 | 1.49 | 1.48 | 1.47 | -0.01 | 0.01 | -0.01 | 1.22 | 1.24 | 1.17 | 0.02 | -0.02 | 0.01 | 1.302 | 0.465 | 69.77 | 5.6 |
| 14.9 | 1.52 | 1.50 | 1.52 | -0.01 | 0.04 | -0.03 | 1.26 | 1.23 | 1.17 | -0.04 | -0.03 | 0.02 | 1.315 | 0.464 | 70.02 | 5.6 |
| 15.0 | 1.51 | 1.52 | 1.55 | 0.01 | 0.06 | -0.04 | 1.30 | 1.24 | 1.22 | -0.07 | -0.01 | 0.01 | 1.323 | 0.474 | 72.07 | 5.9 |
| 15.1 | 1.48 | 1.51 | 1.52 | 0.04 | 0.06 | -0.05 | 1.30 | 1.24 | 1.27 | -0.08 | 0.00 | 0.00 | 1.318 | 0.482 | 73.76 | 6.0 |
| 15.2 | 1.48 | 1.54 | 1.46 | 0.07 | 0.07 | -0.05 | 1.29 | 1.22 | 1.30 | -0.09 | 0.04 | -0.03 | 1.315 | 0.484 | 74.59 | 6.0 |
| 15.3 | 1.47 | 1.56 | 1.37 | 0.12 | 0.02 | -0.01 | 1.31 | 1.27 | 1.26 | -0.05 | 0.07 | -0.05 | 1.307 | 0.490 | 75.94 | 6.1 |
| 15.4 | 1.44 | 1.52 | 1.35 | 0.11 | 0.00 | 0.00 | 1.29 | 1.31 | 1.17 | 0.02 | 0.03 | -0.02 | 1.293 | 0.486 | 75.83 | 5.9 |
| 15.5 | 1.42 | 1.48 | 1.40 | 0.07 | 0.01 | -0.01 | 1.27 | 1.29 | 1.09 | 0.03 | 0.03 | -0.02 | 1.287 | 0.472 | 74.09 | 5.6 |
| 15.6 | 1.43 | 1.48 | 1.47 | 0.06 | 0.00 | 0.00 | 1.23 | 1.27 | 1.08 | 0.04 | 0.04 | -0.03 | 1.294 | 0.462 | 72.97 | 5.5 |
| 15.7 | 1.46 | 1.48 | 1.53 | 0.02 | -0.02 | 0.01 | 1.21 | 1.25 | 1.09 | 0.06 | 0.02 | -0.02 | 1.302 | 0.455 | 72.39 | 5.4 |
| 15.8 | 1.52 | 1.52 | 1.58 | 0.00 | 0.00 | 0.00 | 1.22 | 1.25 | 1.15 | 0.05 | 0.01 | -0.01 | 1.322 | 0.457 | 73.22 | 5.6 |
| 15.9 | 1.54 | 1.52 | 1.57 | -0.03 | 0.00 | 0.00 | 1.29 | 1.32 | 1.26 | 0.04 | 0.03 | -0.02 | 1.333 | 0.484 | 78.01 | 6.1 |
| 16.0 | 1.50 | 1.45 | 1.47 | -0.06 | -0.03 | 0.02 | 1.34 | 1.34 | 1.32 | 0.00 | 0.02 | -0.01 | 1.315 | 0.507 | 82.20 | 6.4 |
| 16.1 | 1.46 | 1.42 | 1.41 | -0.05 | -0.01 | 0.01 | 1.35 | 1.33 | 1.26 | -0.04 | 0.00 | 0.00 | 1.299 | 0.506 | 82.65 | 6.2 |
| 16.2 | 1.43 | 1.41 | 1.40 | -0.03 | 0.01 | 0.00 | 1.38 | 1.33 | 1.29 | -0.07 | 0.01 | -0.01 | 1.295 | 0.514 | 84.35 | 6.3 |
| 16.3 | 1.37 | 1.37 | 1.33 | 0.00 | -0.01 | 0.00 | 1.38 | 1.33 | 1.27 | -0.07 | 0.04 | -0.03 | 1.275 | 0.521 | 86.08 | 6.4 |
| 16.4 | 1.33 | 1.35 | 1.30 | 0.03 | -0.04 | 0.03 | 1.37 | 1.33 | 1.24 | -0.05 | 0.03 | -0.02 | 1.263 | 0.519 | 86.21 | 6.3 |
| 16.5 | 1.29 | 1.30 | 1.25 | 0.02 | -0.04 | 0.03 | 1.35 | 1.33 | 1.19 | -0.02 | -0.01 | 0.01 | 1.244 | 0.518 | 86.60 | 6.2 |
| 16.6 | 1.27 | 1.26 | 1.27 | -0.02 | -0.02 | 0.01 | 1.31 | 1.30 | 1.12 | -0.02 | 0.00 | 0.00 | 1.232 | 0.504 | 84.75 | 5.9 |
| 16.7 | 1.26 | 1.24 | 1.30 | -0.02 | -0.03 | 0.02 | 1.31 | 1.27 | 1.11 | -0.05 | 0.01 | -0.01 | 1.231 | 0.498 | 84.35 | 5.8 |
| 16.8 | 1.20 | 1.20 | 1.30 | 0.00 | -0.05 | 0.03 | 1.29 | 1.24 | 1.12 | -0.06 | -0.01 | 0.00 | 1.218 | 0.499 | 84.89 | 5.7 |
| 16.9 | 1.18 | 1.18 | 1.28 | 0.00 | -0.04 | 0.02 | 1.22 | 1.17 | 1.10 | -0.06 | -0.03 | 0.02 | 1.203 | 0.485 | 83.03 | 5.4 |
| 17.0 | 1.20 | 1.20 | 1.27 | 0.00 | -0.02 | 0.01 | 1.14 | 1.09 | 1.07 | -0.06 | -0.03 | 0.02 | 1.198 | 0.459 | 79.17 | 5.0 |
| 17.1 | 1.29 | 1.28 | 1.27 | -0.01 | -0.01 | 0.01 | 1.13 | 1.06 | 1.03 | -0.08 | -0.01 | 0.01 | 1.214 | 0.442 | 76.61 | 4.7 |
| 17.2 | 1.33 | 1.34 | 1.30 | 0.01 | -0.03 | 0.02 | 1.18 | 1.09 | 0.98 | -0.12 | -0.02 | 0.01 | 1.231 | 0.440 | 76.76 | 4.8 |
| 17.3 | 1.30 | 1.34 | 1.38 | 0.06 | -0.03 | 0.02 | 1.24 | 1.15 | 0.96 | -0.12 | -0.02 | 0.01 | 1.242 | 0.450 | 78.92 | 5.0 |
| 17.4 | 1.24 | 1.31 | 1.43 | 0.08 | -0.04 | 0.03 | 1.24 | 1.17 | 1.04 | -0.10 | -0.03 | 0.02 | 1.242 | 0.463 | 81.57 | 5.3 |
| 17.5 | 1.24 | 1.30 | 1.39 | 0.09 | -0.03 | 0.02 | 1.21 | 1.14 | 1.10 | -0.08 | -0.06 | 0.04 | 1.235 | 0.465 | 82.55 | 5.3 |
| 17.6 | 1.24 | 1.32 | 1.36 | 0.11 | -0.01 | 0.01 | 1.24 | 1.18 | 1.09 | -0.08 | -0.06 | 0.04 | 1.237 | 0.473 | 84.41 | 5.4 |
| 17.7 | 1.16 | 1.26 | 1.35 | 0.12 | 0.00 | 0.00 | 1.24 | 1.20 | 1.08 | -0.06 | -0.05 | 0.04 | 1.220 | 0.481 | 86.27 | 5.5 |
| 17.8 | 1.14 | 1.24 | 1.34 | 0.14 | 0.00 | 0.00 | 1.17 | 1.15 | 1.08 | -0.03 | -0.05 | 0.04 | 1.208 | 0.469 | 84.55 | 5.3 |
| 17.9 | 1.17 | 1.27 | 1.34 | 0.13 | 0.01 | 0.00 | 1.15 | 1.15 | 1.06 | 0.00 | -0.06 | 0.04 | 1.213 | 0.461 | 83.71 | 5.1 |
| 18.0 | 1.17 | 1.26 | 1.37 | 0.11 | 0.01 | -0.01 | 1.14 | 1.16 | 1.06 | 0.03 | -0.07 | 0.05 | 1.216 | 0.462 | 84.35 | 5.1 |
| 18.1 | 1.17 | 1.23 | 1.38 | 0.08 | 0.03 | -0.02 | 1.15 | 1.16 | 1.11 | 0.02 | -0.08 | 0.06 | 1.217 | 0.468 | 85.88 | 5.2 |
| 18.2 | 1.16 | 1.23 | 1.34 | 0.09 | 0.08 | -0.05 | 1.14 | 1.14 | 1.15 | -0.01 | -0.07 | 0.05 | 1.210 | 0.472 | 87.08 | 5.3 |
| 18.3 | 1.15 | 1.25 | 1.30 | 0.13 | 0.09 | -0.06 | 1.14 | 1.15 | 1.12 | 0.02 | -0.02 | 0.02 | 1.206 | 0.471 | 87.29 | 5.3 |
| 18.4 | 1.15 | 1.23 | 1.31 | 0.11 | 0.07 | -0.05 | 1.14 | 1.20 | 1.11 | 0.08 | 0.01 | 0.00 | 1.207 | 0.476 | 88.74 | 5.3 |
| 18.5 | 1.12 | 1.17 | 1.30 | 0.06 | 0.05 | -0.03 | 1.13 | 1.20 | 1.12 | 0.09 | 0.01 | -0.01 | 1.195 | 0.481 | 90.16 | 5.4 |
| 19.0 | 1.03 | 1.04 | 1.17 | 0.01 | 0.01 | -0.01 | 1.14 | 1.12 | 1.13 | -0.02 | 0.05 | -0.03 | 1.149 | 0.492 | 94.76 | 5.4 |
| 19.5 | 1.01 | 1.04 | 1.07 | 0.04 | -0.01 | 0.01 | 0.95 | 0.96 | 0.93 | 0.01 | -0.02 | 0.02 | 1.105 | 0.428 | 84.50 | 4.2 |
| 20.0 | 1.15 | 1.17 | 1.22 | 0.03 | 0.04 | -0.03 | 0.82 | 0.84 | 0.79 | 0.02 | -0.01 | 0.01 | 1.144 | 0.358 | 72.61 | 3.2 |
| 20.5 | 1.26 | 1.30 | 1.39 | 0.05 | 0.06 | -0.04 | 0.80 | 0.80 | 0.82 | 0.01 | 0.01 | -0.01 | 1.196 | 0.339 | 70.35 | 3.1 |
| 21.0 | 1.40 | 1.42 | 1.53 | 0.03 | 0.02 | -0.01 | 0.86 | 0.89 | 0.85 | 0.03 | 0.02 | -0.02 | 1.253 | 0.346 | 73.67 | 3.5 |
| 21.5 | 1.30 | 1.32 | 1.41 | 0.02 | -0.06 | 0.04 | 1.00 | 0.97 | 1.05 | -0.04 | 0.00 | 0.00 | 1.229 | 0.408 | 88.92 | 4.3 |
| 22.0 | 1.45 | 1.49 | 1.48 | 0.06 | -0.03 | 0.02 | 0.99 | 1.01 | 1.25 | 0.03 | -0.03 | 0.02 | 1.285 | 0.422 | 94.04 | 4.8 |
| 22.5 | 1.60 | 1.65 | 1.53 | 0.07 | 0.08 | -0.06 | 1.34 | 1.32 | 1.51 | -0.02 | -0.02 | 0.01 | 1.362 | 0.511 | 116.61 | 6.8 |
| 23.0 | 1.34 | 1.37 | 1.21 | 0.04 | 0.05 | -0.03 | 1.52 | 1.65 | 1.57 | 0.16 | 0.04 | -0.03 | 1.295 | 0.610 | 142.10 | 8.1 |
| 23.5 | 1.13 | 1.13 | 1.15 | 0.01 | -0.01 | 0.01 | 1.50 | 1.65 | 1.65 | 0.21 | 0.08 | -0.05 | 1.245 | 0.643 | 153.09 | 8.7 |
| 24.0 | 0.75 | 0.59 | 0.61 | -0.21 | -0.05 | 0.04 | 1.55 | 1.61 | 1.57 | 0.08 | 0.00 | 0.00 | 1.085 | 0.726 | 176.70 | 11.2 |
| 24.5 | 0.77 | 0.72 | 0.71 | -0.06 | -0.01 | 0.01 | 1.45 | 1.45 | 1.53 | 0.00 | -0.02 | 0.01 | 1.093 | 0.678 | 168.28 | 9.7 |
| 25.0 | 0.47 | 0.43 | 0.37 | -0.05 | 0.00 | 0.00 | 1.32 | 1.27 | 1.23 | -0.06 | 0.05 | -0.04 | 0.940 | 0.676 | 171.38 | 11.0 |

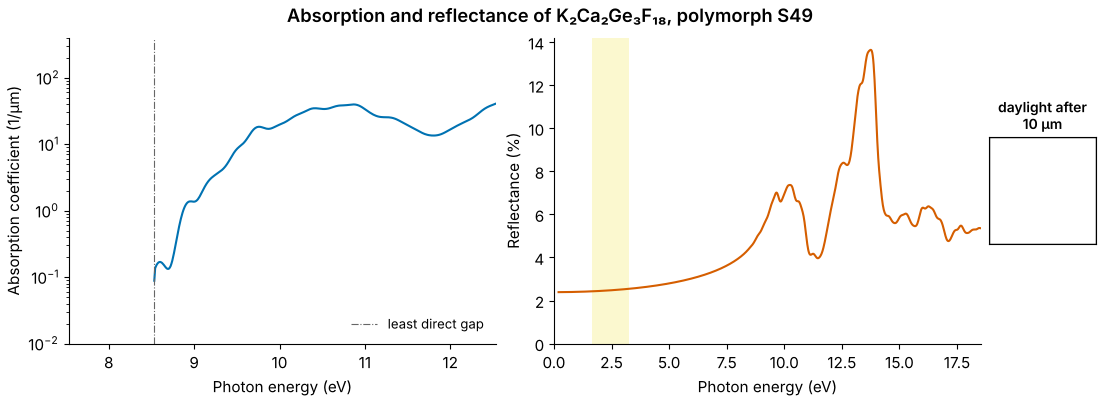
The absorption coefficient of the mean permittivity (left), and the reflectance face on as a mean over polarisations, smoothed by 0.05 eV (middle), moved up by 1.57 eV to HSE06's gap. Yellow marks the visible range. The square is the colour of daylight after 10 µm of the crystal, with no loss to reflection.

Daylight that has passed 10 µm of the crystal has the CIELAB coordinates L* 100, a* 0, b* 0, which is colourless. With no shift it has L* 100, a* 0, b* 0, which is colourless. Daylight and the eye are the CIE's standards, D65 and the observer of 1931.

These are the most prominent peaks of the mean ε₂ between bands below 19 eV, after smoothing by 0.1 eV. The shares are those of the transitions within 0.25 eV of each, by the shells on which they start and end.

| Energy (eV) | ε₂ | Largest shares |
| --- | --- | --- |
| 10.72 | 1.07 | F p → Ge s 43%, F p → F p 33% and F p → F s 9% |
| 13.64 | 2.50 | F p → Ca d 34%, F p → Ge s 19% and F p → F p 19% |

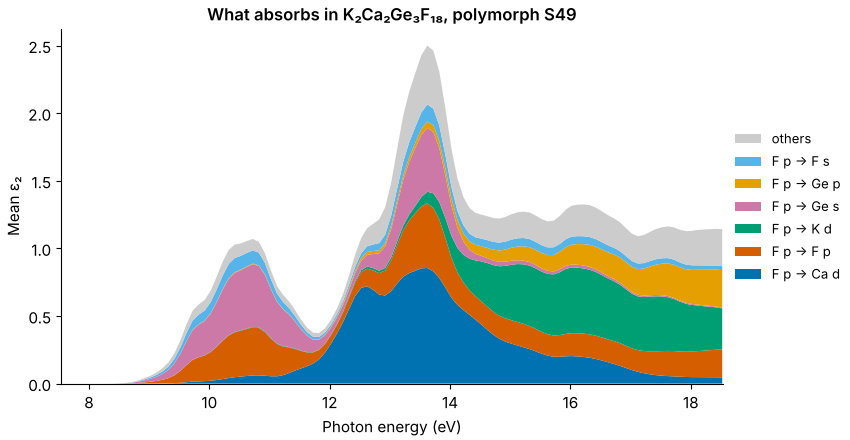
The mean ε₂, moved up by 1.57 eV to HSE06's gap, smoothed by 0.1 eV and split by the shells on which its transitions start and end. The shares are those at the coarser mesh's points, by the states' weights in the atoms' spheres.

#### Energy loss and films

A fast electron loses energy in proportion to −Im(1/ε), which peaks at a plasmon, where ε₁ passes through zero. A peak at which ε₁ stays far from zero comes from transitions between bands, and the main plasmon can lie above the range shown. Local fields, which are left out, move such peaks, and transitions above 30 eV count here only by their static part. The curve is highest near the end of its range, and isn't reliable there, since local fields can damp such a rise strongly and the calculated bands are running out.

A free-standing film of thickness d passes the share |(1 − r²) e^(iδ) / (1 − r² e^(2iδ))|² of the light, with r = (√ε − 1)/(√ε + 1) and δ = 2π √ε d/λ. The table gives it in %, for the mean permittivity.

| Wavelength (nm) | 50 nm | 200 nm | 1000 nm |
| --- | --- | --- | --- |
| 193 | 93.4 | 99.9 | 97.0 |
| 248 | 89.8 | 94.1 | 92.8 |
| 355 | 91.3 | 90.5 | 95.9 |
| 405 | 92.5 | 92.0 | 96.6 |
| 486 | 94.1 | 98.4 | 92.4 |
| 589 | 95.6 | 99.5 | 92.6 |
| 656 | 96.3 | 97.6 | 97.2 |
| 1064 | 98.5 | 90.8 | 91.2 |
| 1550 | 99.3 | 92.5 | 95.6 |
| 2500 | 99.7 | 96.1 | 99.2 |

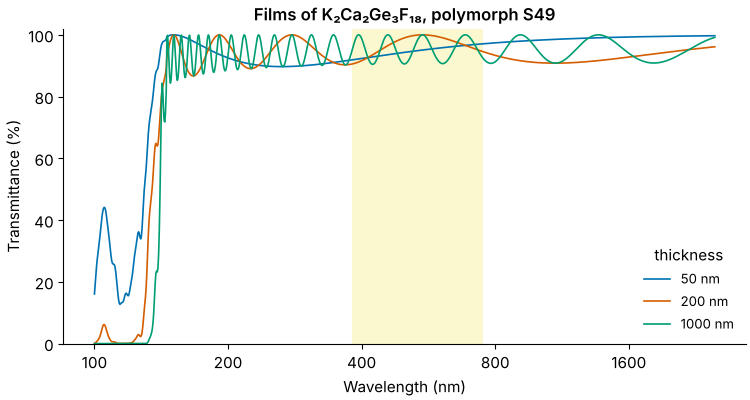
The transmittance of free-standing films of fine grains, with their interference fringes, moved up by 1.57 eV to HSE06's gap. Yellow marks the visible range.

#### Refractive index

Under the gap the principal indices are the roots of the tensor's eigenvalues, and the birefringence is the greatest less the least. The lattice's part, which lowers the index in the infrared, is left out.

| Wavelength (nm) | Least | Middle | Greatest | Mean | Birefringence |
| --- | --- | --- | --- | --- | --- |
| 193 | 1.427 | 1.432 | 1.437 | 1.432 | 0.010 |
| 248 | 1.397 | 1.401 | 1.406 | 1.401 | 0.009 |
| 355 | 1.378 | 1.382 | 1.386 | 1.382 | 0.009 |
| 405 | 1.374 | 1.378 | 1.382 | 1.378 | 0.008 |
| 486 | 1.370 | 1.374 | 1.378 | 1.374 | 0.008 |
| 589 | 1.367 | 1.371 | 1.375 | 1.371 | 0.008 |
| 656 | 1.366 | 1.370 | 1.374 | 1.370 | 0.008 |
| 1064 | 1.363 | 1.367 | 1.371 | 1.367 | 0.008 |
| 1550 | 1.362 | 1.366 | 1.370 | 1.366 | 0.008 |
| 2500 | 1.362 | 1.366 | 1.370 | 1.366 | 0.008 |
| 5000 | 1.362 | 1.365 | 1.370 | 1.366 | 0.008 |

The Abbe number is (n₅₈₉ − 1)/(n₄₈₆ − n₆₅₆) = 0.3712/0.00384 = 97. Infrared phonons and excitons, which are missing, would both lower it.

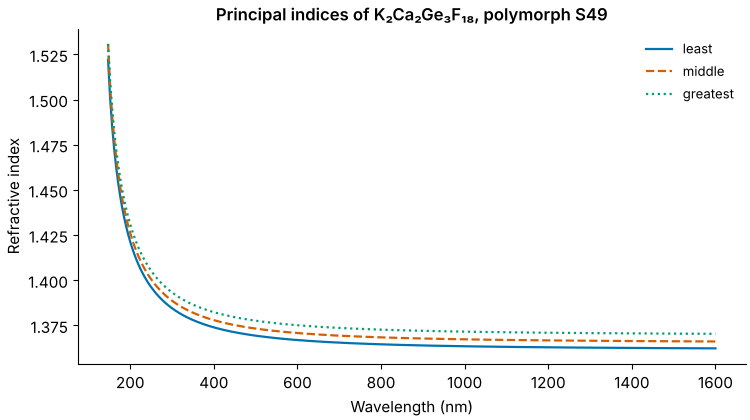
The three principal refractive indices where the crystal doesn't absorb by direct transitions, moved up by 1.57 eV to HSE06's gap. The lattice's part is left out.

Up to 6.40 eV the mean permittivity fits Sellmeier's form n² = 1.3236 + 0.5412 λ²/(λ² − 0.00952), with λ in µm, and misses by 9.0e-05 as a root mean square. From it come the group index, n − λ dn/dλ, and the dispersion of the group velocity, λ³/(2πc²) d²n/dλ². The lattice's part, which turns the dispersion negative in the infrared, is left out.

| Wavelength (nm) | Index | Group index | Dispersion (fs²/mm) |
| --- | --- | --- | --- |
| 248 | 1.401 | 1.485 | 135 |
| 355 | 1.382 | 1.416 | 72 |
| 405 | 1.378 | 1.403 | 59 |
| 486 | 1.374 | 1.391 | 47 |
| 589 | 1.371 | 1.383 | 37 |
| 656 | 1.370 | 1.379 | 33 |
| 1064 | 1.367 | 1.371 | 19 |
| 1550 | 1.366 | 1.368 | 13 |
| 2500 | 1.366 | 1.366 | 8 |

#### Excitons

The gap is indirect, so this is the exciton between the two band edges, and not the one that light makes directly. The band structure's run gave the edges' curvatures along x, y and z, as inverse masses in units of the free electron's: 0.079, 0.063, 0.031 for holes and 1.470, 1.470, 1.480 for electrons. Their means are 0.058 and 1.473, so the reduced mass is μ = 1/(0.058 + 1.473) = 0.653. With the electronic permittivity ε = 1.86, the hydrogen model binds an exciton by 13.606 eV × μ/ε² = 2556 meV, at a radius of 0.529 Å × ε/μ = 1.5 Å. That radius is under 8 Å, the least at which the model is trusted here, so the number only says that the exciton is tightly bound.

#### Error bars

Each value was found again from the coarser mesh's spectrum, and with the gap raised by its own error bar. Its error bar is the root of the sum of the two changes' squares. That covers the sampling of the Brillouin zone alone. The last column has each value with r²SCAN+rVV10's own gap, and so shows how much it hangs on the functional. Neither covers excitons, local fields or the lattice's motion.

|  | Finer mesh | Coarser mesh | Gap raised by its error bar | ± | With no shift |
| --- | --- | --- | --- | --- | --- |
| Mean electronic permittivity after the shift | 1.865 | 1.865 | 1.864 | 0.001 | 1.954 |
| Least principal permittivity | 1.854 | 1.854 | 1.853 | 0.001 | 1.942 |
| Greatest principal permittivity | 1.876 | 1.876 | 1.875 | 0.001 | 1.967 |
| Mean index at 589 nm | 1.3712 | 1.3712 | 1.3708 | 0.0003 | 1.4060 |
| Birefringence at 589 nm without local fields | 0.0082 | 0.0081 | 0.0082 | 0.0001 | 0.0092 |
| Abbe number | 96.6 | 96.6 | 96.9 | 0.3 | 73.2 |
| Energy at which absorption first reaches 1 per µm (eV) | 8.872 | 8.908 | 8.889 | 0.040 | 7.329 |
| Absorption 0.5 eV above the least direct gap (1/µm) | 1.44 | 1.76 | 1.44 | 0.33 | 1.17 |
| Absorption 1 eV above the least direct gap (1/µm) | 9.25 | 6.03 | 9.27 | 3.22 | 7.68 |
| Reflectance at 589 nm (%) | 2.45 | 2.45 | 2.45 | 0.00 | 2.85 |

The error bar of HSE06's gaps is the 0.0171 eV between its two meshes, and covers the mesh alone.

#### Limits

The shift rests on HSE06. Another hybrid can give another gap, which the error bars don't cover.

The exciton's radius is too small for the hydrogen model, so its binding is only a rough size.

Local fields differ between the axes, so they can change the birefringence by far more than its error bar here. A self-consistent response to a field includes them, and this spectrum doesn't.

Gaussians at a few k-points give the absorption just above the edge as separate bumps, and what they spill under the least direct gap is cut from ε₂ but kept in ε₁. So the onset and any thin film's efficiency are rough.



Further known sources of error: the limited number of empty bands.

## Carrier masses of K2Ca2Ge3F18 (S49)

The bands are VASP's, in r²SCAN, with a Hubbard U where the polymorph has one.

The values are those of state S49, which stands for the polymorph.

### The bands

The cell, in Å, is the one relaxed in r²SCAN+rVV10, with 50 atoms. Tensors below are in its Cartesian frame, directions in square brackets are the nearest short multiples of its vectors, within 8°, and k-points are fractions of its reciprocal vectors.

```
    9.7137    -0.0081    -0.0193
   -3.4726     9.0720     0.0196
   -3.2640    -4.4321     7.8957
```

The density was found in r²SCAN without spin–orbit coupling, in VASP, with plane waves to 500 eV on a 4×4×4 mesh. rVV10, which serves the forces, is left out.

VASP printed these iterations, with the energy, its change and the residuals:

```
       N       E                     dE             d eps       ncg     rms          rms(c)
DAV:   1    -0.435573855890E+03   -0.43557E+03   -0.92543E+00 25536   0.187E+01    0.370E+00
DAV:   2    -0.435584405717E+03   -0.10550E-01   -0.10480E+00 30664   0.609E+00    0.346E+00
DAV:   3    -0.435575204488E+03    0.92012E-02   -0.18252E-01 31960   0.237E+00    0.200E+00
DAV:   4    -0.435578235758E+03   -0.30313E-02   -0.16188E-02 28328   0.128E+00    0.801E-01
DAV:   5    -0.435577998659E+03    0.23710E-03   -0.98231E-03 32216   0.638E-01    0.245E-01
DAV:   6    -0.435578335398E+03   -0.33674E-03   -0.16879E-03 24152   0.198E-01    0.181E-01
DAV:   7    -0.435578409615E+03   -0.74217E-04   -0.11640E-04 14064   0.106E-01    0.987E-02
DAV:   8    -0.435578448462E+03   -0.38847E-04   -0.91724E-05 13200   0.918E-02    0.239E-02
DAV:   9    -0.435578465038E+03   -0.16576E-04   -0.81695E-05 12552   0.684E-02    0.158E-02
DAV:  10    -0.435578469546E+03   -0.45086E-05   -0.33587E-05 11744   0.344E-02
   1 F= -.43557847E+03 E0= -.43557847E+03  d E =-.336304E-29
```

Transport needs the bands' slopes within a few kT of each edge, which a uniform mesh smooths over where a valley is narrow. So the levels were found on a 6×6×6 mesh, and its spacing was then halved, up to three times, wherever a band bends sharply near an edge. That gave 183 distinct k-points, 112 of them on the uniform mesh. 45 valence and 4 conduction bands come within 1.2 eV of the edges, and BoltzTraP2 fitted each by a Fourier series that reaches 89 Å in real space. The density, the levels and the fit took 13431 s on 16 CPUs (AMD EPYC).

These are the levels in eV that VASP returned at the 160 k-points that come nearest to either edge, with the nearest first. V1 is the highest valence level and C1 the lowest conduction level.

| k | V3 | V2 | V1 | C1 | C2 | C3 |
| --- | --- | --- | --- | --- | --- | --- |
| (0, 0, 0) | −1.8575 | −1.7641 | −1.7113 | 5.3120 | 6.3672 | 6.5614 |
| (0, 0.5, 0.5) | −1.8783 | −1.7747 | −1.6952 | 5.9564 | 6.0648 | 6.3969 |
| (0.167, 0.333, −0.333) | −1.8726 | −1.7733 | −1.6955 | 5.7465 | 6.2845 | 6.4058 |
| (0.5, 0, 0) | −1.8783 | −1.7742 | −1.6956 | 5.9569 | 6.0626 | 6.3977 |
| (0.333, 0.167, −0.167) | −1.8726 | −1.7731 | −1.6957 | 5.7464 | 6.2833 | 6.4068 |
| (0, 0.5, 0.333) | −1.8770 | −1.7707 | −1.6974 | 5.8784 | 6.2048 | 6.3503 |
| (0.167, 0.167, −0.167) | −1.8716 | −1.7702 | −1.6976 | 5.5010 | 6.3373 | 6.5139 |
| (0.167, 0.333, 0.5) | −1.8752 | −1.7700 | −1.6976 | 5.8824 | 6.1883 | 6.3775 |
| (0.167, 0.333, −0.167) | −1.8707 | −1.7693 | −1.6977 | 5.7452 | 6.2627 | 6.4430 |
| (0.333, 0.167, 0) | −1.8752 | −1.7697 | −1.6978 | 5.8821 | 6.1868 | 6.3784 |
| (0.333, 0.167, −0.333) | −1.8707 | −1.7692 | −1.6978 | 5.7454 | 6.2631 | 6.4416 |
| (0.5, 0, 0.167) | −1.8768 | −1.7702 | −1.6978 | 5.8784 | 6.2031 | 6.3512 |
| (0, 0.333, −0.333) | −1.8758 | −1.7717 | −1.6983 | 5.6663 | 6.2865 | 6.4412 |
| (0.333, 0, 0) | −1.8760 | −1.7713 | −1.6987 | 5.6661 | 6.2851 | 6.4420 |
| (0.167, 0.167, −0.333) | −1.8722 | −1.7670 | −1.6995 | 5.5864 | 6.3169 | 6.4878 |
| (0.167, 0.167, 0) | −1.8724 | −1.7670 | −1.6996 | 5.5862 | 6.3161 | 6.4891 |
| (0, 0.333, −0.167) | −1.8745 | −1.7677 | −1.7001 | 5.5834 | 6.3195 | 6.4727 |
| (0.333, 0, −0.167) | −1.8744 | −1.7672 | −1.7005 | 5.5834 | 6.3192 | 6.4719 |
| (0.167, 0.5, 0.5) | −1.8775 | −1.7732 | −1.7006 | 6.0085 | 6.1167 | 6.3561 |
| (0, 0.333, 0.5) | −1.8764 | −1.7687 | −1.7008 | 5.8797 | 6.2105 | 6.3622 |
| (0.5, 0.167, −0.167) | −1.8777 | −1.7728 | −1.7010 | 6.0090 | 6.1145 | 6.3569 |
| (0.333, 0, 0.167) | −1.8769 | −1.7684 | −1.7012 | 5.8794 | 6.2090 | 6.3632 |
| (0.083, 0.167, −0.167) | −1.8704 | −1.7683 | −1.7016 | 5.4323 | 6.3494 | 6.5394 |
| (0.333, 0.333, −0.333) | −1.8736 | −1.7730 | −1.7017 | 5.9516 | 6.2673 | 6.3615 |
| (0.167, 0.083, −0.083) | −1.8705 | −1.7681 | −1.7017 | 5.4323 | 6.3491 | 6.5394 |
| (0.083, 0.167, −0.083) | −1.8705 | −1.7674 | −1.7019 | 5.4318 | 6.3479 | 6.5388 |
| (0.083, 0.167, −0.25) | −1.8705 | −1.7676 | −1.7020 | 5.4779 | 6.3439 | 6.5249 |
| (0.167, 0.083, −0.167) | −1.8704 | −1.7672 | −1.7020 | 5.4319 | 6.3480 | 6.5376 |
| (0.167, 0.5, 0.333) | −1.8787 | −1.7689 | −1.7021 | 5.8698 | 6.2078 | 6.3704 |
| (0, 0.25, −0.25) | −1.8724 | −1.7689 | −1.7021 | 5.5212 | 6.3369 | 6.5028 |
| (0.167, 0.083, 0) | −1.8707 | −1.7675 | −1.7021 | 5.4778 | 6.3433 | 6.5258 |
| (0.25, 0, 0) | −1.8726 | −1.7686 | −1.7024 | 5.5211 | 6.3361 | 6.5028 |
| (0.5, 0.167, 0) | −1.8785 | −1.7684 | −1.7025 | 5.8697 | 6.2062 | 6.3706 |
| (0, 0.25, −0.167) | −1.8725 | −1.7678 | −1.7025 | 5.4762 | 6.3437 | 6.5180 |
| (0, 0.5, 0.167) | −1.8728 | −1.7622 | −1.7026 | 5.8764 | 6.1705 | 6.3975 |
| (0.167, 0.333, 0.333) | −1.8766 | −1.7621 | −1.7026 | 6.0519 | 6.1627 | 6.3015 |
| (0.167, 0.5, −0.333) | −1.8749 | −1.7693 | −1.7026 | 6.0037 | 6.2201 | 6.2931 |
| (0.167, 0.333, 0) | −1.8710 | −1.7614 | −1.7028 | 5.8804 | 6.1572 | 6.4356 |
| (0.25, 0, −0.083) | −1.8726 | −1.7674 | −1.7028 | 5.4761 | 6.3433 | 6.5172 |
| (0.333, 0.167, 0.167) | −1.8764 | −1.7618 | −1.7029 | 6.0524 | 6.1605 | 6.3021 |
| (0.333, 0.167, 0.5) | −1.8711 | −1.7613 | −1.7029 | 5.8808 | 6.1577 | 6.4348 |
| (0.5, 0.167, −0.333) | −1.8754 | −1.7690 | −1.7029 | 6.0039 | 6.2196 | 6.2926 |
| (0.5, 0, 0.333) | −1.8726 | −1.7617 | −1.7030 | 5.8766 | 6.1708 | 6.3961 |
| (0.083, 0.167, 0) | −1.8708 | −1.7652 | −1.7030 | 5.4766 | 6.3393 | 6.5253 |
| (0.167, 0.083, −0.25) | −1.8706 | −1.7651 | −1.7031 | 5.4767 | 6.3397 | 6.5240 |
| (0.333, 0.333, 0.5) | −1.8743 | −1.7689 | −1.7035 | 6.0049 | 6.1801 | 6.3489 |
| (0, 0.25, −0.083) | −1.8725 | −1.7653 | −1.7035 | 5.4749 | 6.3398 | 6.5200 |
| (0.333, 0.333, −0.167) | −1.8741 | −1.7688 | −1.7036 | 6.0047 | 6.1790 | 6.3495 |
| (0.25, 0, −0.167) | −1.8724 | −1.7649 | −1.7039 | 5.4750 | 6.3398 | 6.5188 |
| (0.167, 0.167, 0.167) | −1.8715 | −1.7600 | −1.7044 | 5.8151 | 6.2657 | 6.4122 |
| (0.167, 0.167, 0.5) | −1.8712 | −1.7600 | −1.7044 | 5.8154 | 6.2667 | 6.4108 |
| (0, 0.333, 0) | −1.8731 | −1.7604 | −1.7046 | 5.6605 | 6.2590 | 6.4818 |
| (0.333, 0, −0.333) | −1.8729 | −1.7600 | −1.7050 | 5.6607 | 6.2594 | 6.4802 |
| (0, 0.25, 0) | −1.8720 | −1.7622 | −1.7053 | 5.5175 | 6.3251 | 6.5114 |
| (0, 0.333, 0.333) | −1.8739 | −1.7608 | −1.7055 | 6.0950 | 6.1527 | 6.2314 |
| (0, 0.5, 0) | −1.8701 | −1.7572 | −1.7055 | 5.9768 | 6.0051 | 6.4600 |
| (0.25, 0, −0.25) | −1.8718 | −1.7618 | −1.7056 | 5.5176 | 6.3255 | 6.5100 |
| (0.333, 0, 0.333) | −1.8743 | −1.7605 | −1.7059 | 6.0951 | 6.1532 | 6.2299 |
| (0.5, 0, 0.5) | −1.8702 | −1.7568 | −1.7059 | 5.9780 | 6.0046 | 6.4584 |
| (0.167, 0.333, 0.167) | −1.8740 | −1.7573 | −1.7060 | 6.0726 | 6.1075 | 6.3557 |
| (0.083, 0.083, −0.083) | −1.8654 | −1.7661 | −1.7061 | 5.3611 | 6.3597 | 6.5588 |
| (0.333, 0.167, 0.333) | −1.8737 | −1.7571 | −1.7062 | 6.0725 | 6.1086 | 6.3542 |
| (0.083, 0.083, 0) | −1.8657 | −1.7654 | −1.7063 | 5.3848 | 6.3576 | 6.5535 |
| (0.083, 0.083, −0.167) | −1.8656 | −1.7654 | −1.7063 | 5.3849 | 6.3578 | 6.5525 |
| (0, 0.167, −0.167) | −1.8666 | −1.7664 | −1.7064 | 5.4082 | 6.3562 | 6.5499 |
| (0.167, 0, 0) | −1.8668 | −1.7662 | −1.7066 | 5.4081 | 6.3559 | 6.5489 |
| (0.167, 0.5, 0.167) | −1.8777 | −1.7607 | −1.7066 | 5.8013 | 6.2827 | 6.3909 |
| (0, 0.167, −0.25) | −1.8669 | −1.7659 | −1.7067 | 5.4772 | 6.3490 | 6.5343 |
| (0, 0.167, −0.083) | −1.8670 | −1.7655 | −1.7067 | 5.3839 | 6.3575 | 6.5486 |
| (0.167, 0, 0.083) | −1.8672 | −1.7657 | −1.7069 | 5.4771 | 6.3485 | 6.5345 |
| (0.167, 0, −0.083) | −1.8670 | −1.7652 | −1.7069 | 5.3839 | 6.3574 | 6.5477 |
| (0.5, 0.167, 0.167) | −1.8771 | −1.7601 | −1.7071 | 5.8014 | 6.2826 | 6.3893 |
| (0.167, 0.5, −0.167) | −1.8726 | −1.7609 | −1.7072 | 6.0250 | 6.0596 | 6.4257 |
| (0.083, 0.083, 0.083) | −1.8665 | −1.7633 | −1.7072 | 5.4540 | 6.3500 | 6.5379 |
| (0.083, 0.083, −0.25) | −1.8663 | −1.7632 | −1.7073 | 5.4541 | 6.3504 | 6.5367 |
| (0, 0.167, 0) | −1.8676 | −1.7632 | −1.7074 | 5.4064 | 6.3538 | 6.5415 |
| (0.5, 0.167, 0.5) | −1.8731 | −1.7607 | −1.7075 | 6.0256 | 6.0599 | 6.4240 |
| (0.167, 0, −0.167) | −1.8675 | −1.7629 | −1.7076 | 5.4064 | 6.3539 | 6.5406 |
| (0.167, 0.167, 0.333) | −1.8706 | −1.7558 | −1.7076 | 6.0860 | 6.1240 | 6.3185 |
| (0, 0.333, 0.167) | −1.8708 | −1.7563 | −1.7077 | 5.8730 | 6.1746 | 6.4108 |
| (0, 0.167, −0.333) | −1.8678 | −1.7638 | −1.7079 | 5.5858 | 6.3314 | 6.5000 |
| (0.083, −0.25, 0.167) | −1.8705 | −1.7659 | −1.7079 | 5.4745 | 6.3489 | 6.5202 |
| (0.167, 0, 0.167) | −1.8680 | −1.7636 | −1.7080 | 5.5856 | 6.3308 | 6.5003 |
| (0.333, 0, 0.5) | −1.8709 | −1.7560 | −1.7081 | 5.8733 | 6.1752 | 6.4091 |
| (0.333, 0.333, 0.333) | −1.8758 | −1.7604 | −1.7081 | 6.0500 | 6.1594 | 6.2695 |
| (0.333, 0.333, 0) | −1.8757 | −1.7602 | −1.7082 | 6.0501 | 6.1581 | 6.2694 |
| (0.25, −0.083, 0) | −1.8706 | −1.7655 | −1.7082 | 5.4744 | 6.3485 | 6.5190 |
| (0.083, −0.25, 0.083) | −1.8710 | −1.7634 | −1.7086 | 5.4504 | 6.3510 | 6.5213 |
| (0.167, −0.333, 0.333) | −1.8741 | −1.7685 | −1.7088 | 5.7375 | 6.3037 | 6.4320 |
| (0, 0.167, 0.083) | −1.8677 | −1.7603 | −1.7088 | 5.4738 | 6.3440 | 6.5269 |
| (0.167, 0, −0.25) | −1.8676 | −1.7601 | −1.7090 | 5.4739 | 6.3443 | 6.5259 |
| (0.25, −0.083, −0.083) | −1.8709 | −1.7630 | −1.7090 | 5.4504 | 6.3508 | 6.5203 |
| (0.333, −0.167, 0.167) | −1.8744 | −1.7681 | −1.7091 | 5.7373 | 6.3027 | 6.4317 |
| (0.167, 0.5, 0) | −1.8737 | −1.7561 | −1.7095 | 5.8617 | 6.1787 | 6.4422 |
| (0.5, 0.167, 0.333) | −1.8734 | −1.7557 | −1.7099 | 5.8619 | 6.1793 | 6.4419 |
| (0, 0.083, −0.083) | −1.8603 | −1.7646 | −1.7099 | 5.3365 | 6.3647 | 6.5586 |
| (0.083, −0.25, 0) | −1.8708 | −1.7603 | −1.7099 | 5.4711 | 6.3453 | 6.5182 |
| (0.167, −0.333, 0.5) | −1.8727 | −1.7658 | −1.7100 | 5.9942 | 6.2291 | 6.3279 |
| (0.083, 0, 0) | −1.8603 | −1.7645 | −1.7100 | 5.3365 | 6.3646 | 6.5585 |
| (0.333, −0.167, 0.333) | −1.8731 | −1.7657 | −1.7102 | 5.9941 | 6.2287 | 6.3277 |
| (0, 0.083, 0) | −1.8609 | −1.7638 | −1.7102 | 5.3360 | 6.3645 | 6.5576 |
| (0, 0.083, −0.167) | −1.8613 | −1.7641 | −1.7102 | 5.3846 | 6.3613 | 6.5536 |
| (0.083, 0, 0.083) | −1.8614 | −1.7641 | −1.7102 | 5.3846 | 6.3611 | 6.5538 |
| (0.083, 0, −0.083) | −1.8609 | −1.7637 | −1.7102 | 5.3360 | 6.3645 | 6.5573 |
| (0.25, −0.083, −0.167) | −1.8707 | −1.7598 | −1.7102 | 5.4711 | 6.3454 | 6.5173 |
| (0.167, −0.333, 0.167) | −1.8748 | −1.7639 | −1.7103 | 5.5782 | 6.3359 | 6.4674 |
| (0.333, 0.5, 0.5) | −1.8760 | −1.7717 | −1.7103 | 6.1284 | 6.2449 | 6.3024 |
| (0, 0.167, 0.167) | −1.8673 | −1.7571 | −1.7104 | 5.5812 | 6.3244 | 6.4994 |
| (0.5, 0.333, −0.333) | −1.8762 | −1.7715 | −1.7105 | 6.1288 | 6.2428 | 6.3034 |
| (0.167, 0, −0.333) | −1.8672 | −1.7569 | −1.7106 | 5.5813 | 6.3249 | 6.4982 |
| (0.333, −0.167, 0) | −1.8749 | −1.7634 | −1.7107 | 5.5782 | 6.3355 | 6.4663 |
| (0, 0.083, 0.083) | −1.8625 | −1.7618 | −1.7107 | 5.3832 | 6.3606 | 6.5511 |
| (0, 0.083, −0.25) | −1.8633 | −1.7620 | −1.7108 | 5.4768 | 6.3501 | 6.5374 |
| (0.083, 0, −0.167) | −1.8625 | −1.7617 | −1.7108 | 5.3833 | 6.3608 | 6.5506 |
| (0.083, −0.167, 0.167) | −1.8637 | −1.7650 | −1.7108 | 5.4304 | 6.3573 | 6.5404 |
| (0.083, 0, 0.167) | −1.8634 | −1.7620 | −1.7109 | 5.4767 | 6.3499 | 6.5378 |
| (0.167, −0.083, 0.083) | −1.8638 | −1.7648 | −1.7110 | 5.4304 | 6.3571 | 6.5399 |
| (0.333, 0.333, 0.167) | −1.8769 | −1.7555 | −1.7111 | 6.0099 | 6.2117 | 6.2914 |
| (0.083, −0.167, 0.083) | −1.8638 | −1.7639 | −1.7111 | 5.3828 | 6.3613 | 6.5416 |
| (0.167, −0.083, 0) | −1.8639 | −1.7636 | −1.7112 | 5.3828 | 6.3612 | 6.5413 |
| (0.083, −0.25, −0.083) | −1.8694 | −1.7573 | −1.7113 | 5.5349 | 6.3315 | 6.5096 |
| (0, 0.167, 0.5) | −1.8684 | −1.7568 | −1.7114 | 5.8844 | 6.1893 | 6.4171 |
| (0.167, 0, 0.333) | −1.8686 | −1.7567 | −1.7115 | 5.8842 | 6.1892 | 6.4168 |
| (0, 0, 0.083) | −1.8585 | −1.7634 | −1.7115 | 5.3363 | 6.3658 | 6.5590 |
| (0.333, 0.5, −0.333) | −1.8743 | −1.7678 | −1.7116 | 6.1273 | 6.2094 | 6.3507 |
| (0.5, 0.333, 0.5) | −1.8746 | −1.7678 | −1.7116 | 6.1273 | 6.2104 | 6.3493 |
| (0, 0.083, 0.167) | −1.8643 | −1.7588 | −1.7117 | 5.4747 | 6.3490 | 6.5358 |
| (0.083, 0, −0.25) | −1.8642 | −1.7587 | −1.7117 | 5.4748 | 6.3492 | 6.5351 |
| (0.25, −0.083, −0.25) | −1.8693 | −1.7569 | −1.7117 | 5.5350 | 6.3319 | 6.5085 |
| (0.083, −0.167, 0) | −1.8651 | −1.7617 | −1.7118 | 5.3814 | 6.3611 | 6.5398 |
| (0.083, −0.083, 0.083) | −1.8596 | −1.7642 | −1.7118 | 5.3602 | 6.3642 | 6.5520 |
| (0.167, −0.083, −0.083) | −1.8650 | −1.7615 | −1.7119 | 5.3814 | 6.3611 | 6.5394 |
| (0.083, −0.083, 0) | −1.8598 | −1.7632 | −1.7120 | 5.3353 | 6.3658 | 6.5529 |
| (0.083, −0.083, 0.167) | −1.8610 | −1.7637 | −1.7120 | 5.4311 | 6.3579 | 6.5454 |
| (0, 0, 0.167) | −1.8610 | −1.7614 | −1.7121 | 5.4074 | 6.3595 | 6.5503 |
| (0.333, 0.5, 0.333) | −1.8766 | −1.7664 | −1.7122 | 5.9701 | 6.2615 | 6.3022 |
| (0.5, 0.333, −0.167) | −1.8766 | −1.7661 | −1.7125 | 5.9700 | 6.2607 | 6.3018 |
| (0.083, −0.167, −0.083) | −1.8660 | −1.7589 | −1.7126 | 5.4265 | 6.3565 | 6.5354 |
| (0.083, −0.083, −0.083) | −1.8616 | −1.7611 | −1.7126 | 5.3584 | 6.3643 | 6.5505 |
| (0.167, −0.083, −0.167) | −1.8660 | −1.7587 | −1.7128 | 5.4265 | 6.3566 | 6.5349 |
| (0.167, −0.167, 0.167) | −1.8646 | −1.7646 | −1.7129 | 5.4971 | 6.3514 | 6.5254 |
| (0, 0, 0.25) | −1.8636 | −1.7583 | −1.7130 | 5.5201 | 6.3392 | 6.5296 |
| (0, 0.167, 0.333) | −1.8676 | −1.7530 | −1.7131 | 5.8793 | 6.1889 | 6.4182 |
| (0.167, −0.333, −0.333) | −1.8703 | −1.7586 | −1.7131 | 5.9833 | 6.2127 | 6.3564 |
| (0.167, 0, 0.5) | −1.8676 | −1.7528 | −1.7133 | 5.8794 | 6.1890 | 6.4174 |
| (0.167, −0.333, 0) | −1.8731 | −1.7573 | −1.7133 | 5.5735 | 6.3329 | 6.4719 |
| (0.333, −0.167, 0.5) | −1.8705 | −1.7584 | −1.7133 | 5.9834 | 6.2134 | 6.3548 |
| (0.083, −0.083, −0.167) | −1.8636 | −1.7582 | −1.7133 | 5.4278 | 6.3577 | 6.5445 |
| (0.167, −0.167, 0.333) | −1.8676 | −1.7625 | −1.7134 | 5.7422 | 6.2884 | 6.4816 |
| (0.167, −0.25, 0.083) | −1.8696 | −1.7617 | −1.7134 | 5.4711 | 6.3537 | 6.5005 |
| (0.167, −0.167, 0.083) | −1.8646 | −1.7633 | −1.7135 | 5.4283 | 6.3586 | 6.5257 |
| (0.333, −0.167, −0.167) | −1.8730 | −1.7567 | −1.7137 | 5.5735 | 6.3331 | 6.4713 |
| (0.25, −0.167, 0) | −1.8696 | −1.7614 | −1.7137 | 5.4711 | 6.3535 | 6.5000 |
| (0.167, −0.167, 0) | −1.8655 | −1.7610 | −1.7141 | 5.4035 | 6.3613 | 6.5238 |
| (0.083, −0.083, −0.25) | −1.8650 | −1.7553 | −1.7143 | 5.5382 | 6.3380 | 6.5281 |
| (0, 0, 0.333) | −1.8655 | −1.7549 | −1.7144 | 5.6659 | 6.2814 | 6.5009 |
| (0.5, 0.5, 0.5) | −1.8754 | −1.7714 | −1.7145 | 6.1916 | 6.2838 | 6.3712 |
| (0.167, −0.25, 0) | −1.8701 | −1.7587 | −1.7145 | 5.4689 | 6.3546 | 6.4984 |
| (0.167, −0.333, −0.167) | −1.8692 | −1.7544 | −1.7146 | 5.7258 | 6.2885 | 6.4687 |
| (0.333, −0.333, 0.333) | −1.8738 | −1.7685 | −1.7147 | 5.9292 | 6.2883 | 6.4312 |

BoltzTraP2 returned −1.6952 eV for the valence band's top and 5.3120 eV for the conduction band's bottom. Their difference is a gap of 7.007 eV, against 6.949 eV in the run that relaxed the cell, which had rVV10 and other settings. A semilocal gap is too narrow, and a hybrid functional widens it by mixing in exact exchange. In separate runs in our DFT code, the dielectric-dependent hybrid of r²SCAN made this state's gap 5.695 eV wider than r²SCAN did, so for transport the two sides were moved that much further apart. That matters only for carriers that heat excites across it, and leaves the masses as they are.

A series can swing between its points, so 40 further k-points beside the edges were calculated and kept out of the fit:

| k | V1 calculated | V1 fitted | C1 calculated | C1 fitted |
| --- | --- | --- | --- | --- |
| (0.012, 0.005, −0.005) | −1.7112 | −1.7112 | 5.3125 | 5.3126 |
| (−0.045, 0.027, 0.026) | −1.7115 | −1.7114 | 5.3179 | 5.3179 |
| (0.031, −0.079, 0.016) | −1.7112 | −1.7111 | 5.3264 | 5.3264 |
| (−0.106, −0.021, 0.068) | −1.7083 | −1.7083 | 5.3467 | 5.3467 |
| (0.012, 0.005, 0.162) | −1.7120 | −1.7120 | 5.4119 | 5.4120 |
| (−0.045, 0.027, 0.193) | −1.7126 | −1.7126 | 5.4316 | 5.4317 |
| (0.031, −0.079, 0.183) | −1.7113 | −1.7114 | 5.4135 | 5.4134 |
| (−0.106, −0.021, 0.235) | −1.7098 | −1.7098 | 5.4447 | 5.4444 |
| (0.012, 0.171, −0.005) | −1.7065 | −1.7065 | 5.4164 | 5.4165 |
| (−0.045, 0.194, 0.026) | −1.7095 | −1.7095 | 5.4304 | 5.4306 |
| (0.031, 0.088, 0.016) | −1.7088 | −1.7088 | 5.3591 | 5.3592 |
| (−0.106, 0.146, 0.068) | −1.7133 | −1.7134 | 5.3923 | 5.3923 |
| (0.012, −0.495, 0.329) | −1.6974 | −1.6974 | 5.8647 | 5.8638 |
| (−0.045, −0.472, 0.359) | −1.6965 | −1.6964 | 5.8695 | 5.8757 |
| (0.031, 0.421, 0.349) | −1.6995 | −1.6995 | 5.9862 | 5.9818 |
| (−0.106, 0.479, 0.401) | −1.6996 | −1.6995 | 5.9895 | 5.9869 |
| (0.012, −0.495, 0.495) | −1.6952 | −1.6953 | 5.9557 | 5.9559 |
| (−0.045, −0.472, −0.474) | −1.6955 | −1.6955 | 5.9598 | 5.9508 |
| (0.031, 0.421, −0.484) | −1.6957 | −1.6957 | 5.9035 | 5.9138 |
| (−0.106, 0.479, −0.432) | −1.6983 | −1.6983 | 5.9167 | 5.9278 |
| (0.179, 0.005, −0.171) | −1.7069 | −1.7068 | 5.4164 | 5.4165 |
| (0.122, 0.027, −0.141) | −1.7077 | −1.7076 | 5.3733 | 5.3732 |
| (0.198, −0.079, −0.15) | −1.7116 | −1.7115 | 5.4259 | 5.4258 |
| (0.061, −0.021, −0.099) | −1.7115 | −1.7115 | 5.3416 | 5.3416 |
| (0.179, 0.338, −0.338) | −1.6957 | −1.6958 | 5.7662 | 5.7667 |
| (0.122, 0.361, −0.307) | −1.6955 | −1.6955 | 5.7354 | 5.7352 |
| (0.198, 0.254, −0.317) | −1.6956 | −1.6955 | 5.6702 | 5.6642 |
| (0.061, 0.312, −0.265) | −1.6968 | −1.6967 | 5.6110 | 5.6090 |
| (0.179, −0.162, −0.005) | −1.7142 | −1.7141 | 5.4081 | 5.4081 |
| (0.122, −0.139, 0.026) | −1.7129 | −1.7128 | 5.3705 | 5.3705 |
| (0.198, −0.246, 0.016) | −1.7156 | −1.7155 | 5.4744 | 5.4745 |
| (0.061, −0.188, 0.068) | −1.7095 | −1.7095 | 5.3915 | 5.3917 |
| (0.345, 0.171, −0.171) | −1.6960 | −1.6960 | 5.7722 | 5.7752 |
| (0.288, 0.194, −0.141) | −1.6958 | −1.6957 | 5.7191 | 5.7166 |
| (0.364, 0.088, −0.15) | −1.6958 | −1.6958 | 5.7125 | 5.7127 |
| (0.227, 0.146, −0.099) | −1.6966 | −1.6967 | 5.5742 | 5.5713 |
| (−0.488, 0.005, −0.005) | −1.6956 | −1.6956 | 5.9515 | 5.9543 |
| (0.455, 0.027, 0.026) | −1.6959 | −1.6958 | 5.9485 | 5.9458 |
| (−0.469, −0.079, 0.016) | −1.6965 | −1.6965 | 5.9650 | 5.9512 |
| (0.394, −0.021, 0.068) | −1.6979 | −1.6980 | 5.8380 | 5.8555 |

Over all the bands, weighted by how near each level is to its edge, the root mean square miss is 0.3 meV. The series doesn't overshoot the calculated edges.

### Valleys and band edges

A valley is a minimum of a band's distance from the gap. Minima with a barrier of under 15 meV between them count as one valley, which is placed at a point of symmetry if it holds one, and its depth is that of its lowest point. These lie within 0.3 eV of their edge. Copies are those that symmetry makes, less any that are joined in that way, and more copies or bands hold more carriers at the same energy.

| Carriers | k | Depth (eV) | Copies | Bands |
| --- | --- | --- | --- | --- |
| holes | (0, 0.5, 0.5) | 0.000 | 1 | 1 |
| holes | (0, 0, 0.5) | 0.056 | 1 | 1 |
| holes | (0, 0, 0) | 0.162 | 1 | 1 |
| holes | (0.5, 0, 0.5) | 0.178 | 1 | 1 |
| holes | (0.5, 0.5, 0.5) | 0.240 | 1 | 1 |
| holes | (0, 0.5, 0.5) | 0.258 | 1 | 1 |
| holes | (0.5, 0.5, 0.5) | 0.290 | 1 | 1 |
| electrons | (0, 0, 0) | 0.000 | 1 | 1 |

The highest valence band is 0.03 eV wide among the calculated points, and the lowest conduction band 0.88 eV.

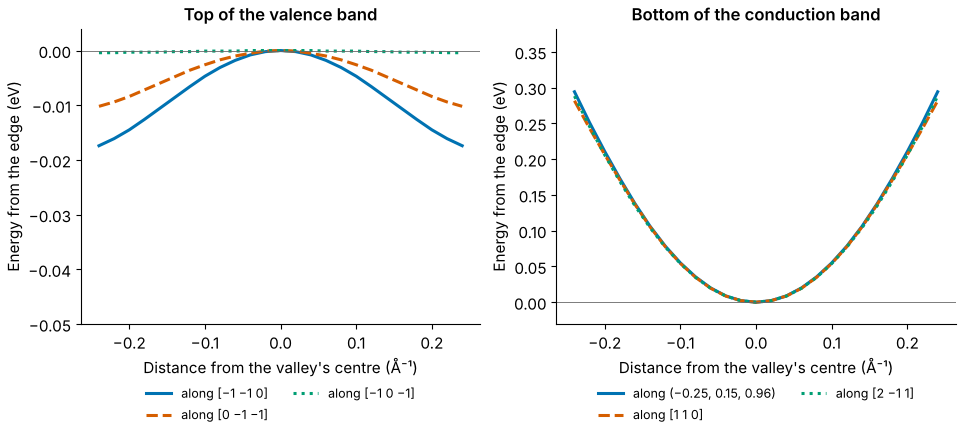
The interpolated bands of K2Ca2Ge3F18 (S49) near each edge, in r²SCAN, along the three principal axes of that side's conductivity. Thick lines are the band at the edge, and thin ones any of the next three that come into view. The two panels have their own scales.

The band at the holes' edge, in eV from that edge, through k = (0, 0.5, 0.5):

| Distance (Å⁻¹) | Along [−1 −1 0] | Along [0 −1 −1] | Along [−1 0 −1] |
| --- | --- | --- | --- |
| −0.24 | −0.0174 | −0.0102 | −0.0004 |
| −0.22 | −0.0161 | −0.0094 | −0.0004 |
| −0.20 | −0.0145 | −0.0084 | −0.0003 |
| −0.18 | −0.0126 | −0.0072 | −0.0003 |
| −0.16 | −0.0106 | −0.0060 | −0.0003 |
| −0.14 | −0.0086 | −0.0048 | −0.0002 |
| −0.12 | −0.0066 | −0.0036 | −0.0002 |
| −0.10 | −0.0047 | −0.0026 | −0.0001 |
| −0.08 | −0.0031 | −0.0017 | −0.0001 |
| −0.06 | −0.0018 | −0.0010 | −0.0001 |
| −0.04 | −0.0008 | −0.0005 | 0.0000 |
| −0.02 | −0.0002 | −0.0001 | 0.0000 |
| 0.00 | 0.0000 | 0.0000 | 0.0000 |
| 0.02 | −0.0002 | −0.0001 | 0.0000 |
| 0.04 | −0.0008 | −0.0005 | 0.0000 |
| 0.06 | −0.0018 | −0.0010 | −0.0001 |
| 0.08 | −0.0031 | −0.0017 | −0.0001 |
| 0.10 | −0.0047 | −0.0026 | −0.0001 |
| 0.12 | −0.0066 | −0.0036 | −0.0002 |
| 0.14 | −0.0086 | −0.0048 | −0.0002 |
| 0.16 | −0.0106 | −0.0060 | −0.0003 |
| 0.18 | −0.0126 | −0.0072 | −0.0003 |
| 0.20 | −0.0145 | −0.0084 | −0.0003 |
| 0.22 | −0.0161 | −0.0094 | −0.0004 |
| 0.24 | −0.0174 | −0.0102 | −0.0004 |

Its rise is its mean move away from the gap at ±0.04 Å⁻¹, and a parabola has m/mₑ = 3.81 eV Å² × k² over that rise. These masses are the fitted series' at this one point, and the next section's average over all the warm carriers.

| Along | Rise (meV) | Mass (mₑ) |
| --- | --- | --- |
| [−1 −1 0] | 0.80 | 7.6 |
| [0 −1 −1] | 0.50 | 12 |
| [−1 0 −1] | 0.00 | flat |

The band at the electrons' edge, in eV from that edge, through k = (0, 0, 0):

| Distance (Å⁻¹) | Along (−0.25, 0.15, 0.96) | Along [1 1 0] | Along [2 −1 1] |
| --- | --- | --- | --- |
| −0.24 | 0.2941 | 0.2816 | 0.2881 |
| −0.22 | 0.2509 | 0.2430 | 0.2455 |
| −0.20 | 0.2107 | 0.2063 | 0.2058 |
| −0.18 | 0.1729 | 0.1708 | 0.1688 |
| −0.16 | 0.1377 | 0.1366 | 0.1347 |
| −0.14 | 0.1060 | 0.1052 | 0.1040 |
| −0.12 | 0.0784 | 0.0776 | 0.0771 |
| −0.10 | 0.0549 | 0.0542 | 0.0540 |
| −0.08 | 0.0354 | 0.0348 | 0.0347 |
| −0.06 | 0.0199 | 0.0195 | 0.0195 |
| −0.04 | 0.0088 | 0.0086 | 0.0086 |
| −0.02 | 0.0022 | 0.0022 | 0.0021 |
| 0.00 | 0.0000 | 0.0000 | 0.0000 |
| 0.02 | 0.0022 | 0.0022 | 0.0021 |
| 0.04 | 0.0088 | 0.0086 | 0.0086 |
| 0.06 | 0.0199 | 0.0195 | 0.0195 |
| 0.08 | 0.0354 | 0.0348 | 0.0347 |
| 0.10 | 0.0549 | 0.0542 | 0.0540 |
| 0.12 | 0.0784 | 0.0776 | 0.0771 |
| 0.14 | 0.1060 | 0.1052 | 0.1040 |
| 0.16 | 0.1377 | 0.1366 | 0.1347 |
| 0.18 | 0.1729 | 0.1708 | 0.1688 |
| 0.20 | 0.2107 | 0.2063 | 0.2058 |
| 0.22 | 0.2509 | 0.2430 | 0.2455 |
| 0.24 | 0.2941 | 0.2816 | 0.2881 |

Its rises and masses are found in the same way.

| Along | Rise (meV) | Mass (mₑ) |
| --- | --- | --- |
| (−0.25, 0.15, 0.96) | 8.80 | 0.69 |
| [1 1 0] | 8.60 | 0.71 |
| [2 −1 1] | 8.60 | 0.71 |

### Effective masses

The mass that counts for conduction averages over every valley and band that the carriers occupy. With one time τ between collisions, σ = ne²τ/m, so the calculated σ/τ and n give the tensor 1/m without any knowledge of τ.

For holes at 300 K, BoltzTraP2 returned these densities and conductivities, with σ/τ in 10¹⁶ S/(m s):

| Fermi level into the band (eV) | Holes per cm³ | xx | xy | xz | yy | yz | zz |
| --- | --- | --- | --- | --- | --- | --- | --- |
| −0.310 | 1.26×10¹⁶ | 0.0003 | 0.0002 | −0.0001 | 0.0005 | 0.0001 | 0.0001 |
| −0.290 | 2.72×10¹⁶ | 0.0007 | 0.0005 | −0.0002 | 0.0010 | 0.0002 | 0.0003 |
| −0.270 | 5.90×10¹⁶ | 0.0015 | 0.0010 | −0.0005 | 0.0022 | 0.0004 | 0.0006 |
| −0.250 | 1.28×10¹⁷ | 0.0032 | 0.0022 | −0.0011 | 0.0048 | 0.0008 | 0.0013 |
| −0.230 | 2.77×10¹⁷ | 0.0069 | 0.0048 | −0.0024 | 0.0105 | 0.0016 | 0.0029 |
| −0.210 | 6.01×10¹⁷ | 0.0149 | 0.0105 | −0.0051 | 0.0228 | 0.0036 | 0.0062 |
| −0.190 | 1.30×10¹⁸ | 0.0323 | 0.0227 | −0.0111 | 0.0493 | 0.0077 | 0.0135 |
| −0.170 | 2.82×10¹⁸ | 0.0700 | 0.0492 | −0.0241 | 0.1068 | 0.0168 | 0.0292 |
| −0.150 | 6.11×10¹⁸ | 0.1515 | 0.1064 | −0.0522 | 0.2310 | 0.0363 | 0.0632 |
| −0.130 | 1.32×10¹⁹ | 0.3270 | 0.2295 | −0.1128 | 0.4985 | 0.0784 | 0.1366 |
| −0.110 | 2.85×10¹⁹ | 0.7024 | 0.4924 | −0.2426 | 1.0703 | 0.1686 | 0.2937 |
| −0.090 | 6.12×10¹⁹ | 1.4932 | 1.0440 | −0.5171 | 2.2732 | 0.3593 | 0.6261 |

Between those rows, the 1.0×10¹⁷ holes per cm³ of a net doping of 10¹⁷ have this σ/τ, in the same unit:

```
    0.002485     0.001746    -0.000856
    0.001746     0.003789     0.000595
   -0.000856     0.000595     0.001037
```

Dividing by ne²/mₑ = 0.2818, also in that unit, gives 1/m in 1/mₑ:

```
    0.00882     0.00619    -0.00304
    0.00619     0.01345     0.00211
   -0.00304     0.00211     0.00368
```

Its principal masses are over 30 along [1 1 0], over 30 along [0 1 1] and over 30 along [1 0 1]. The conductivity mass of grains side by side is their harmonic mean, 116 mₑ, which says only that the band is flat and its carriers are localised. The Fermi level lies 0.256 eV from the edge, inside the gap, where one parabolic band of free electrons would hold 1.24×10¹⁵ per cm³. The density-of-states mass is therefore (1.00×10¹⁷/1.24×10¹⁵)^(2/3) = 18.7 mₑ.

With four different tenths of the k-points left out of the fit, though never the two at the edges, the conductivity mass is 115.5, 115.9, 115.9 and 115.9. Its largest change, 0.26 mₑ, is taken as the error from the sampling.

For electrons at 300 K, BoltzTraP2 returned these densities and conductivities, with σ/τ in 10¹⁶ S/(m s):

| Fermi level into the band (eV) | Electrons per cm³ | xx | xy | xz | yy | yz | zz |
| --- | --- | --- | --- | --- | --- | --- | --- |
| −0.180 | 1.40×10¹⁶ | 0.0549 | 0.0001 | −0.0002 | 0.0549 | 0.0001 | 0.0557 |
| −0.160 | 3.04×10¹⁶ | 0.1189 | 0.0001 | −0.0005 | 0.1190 | 0.0003 | 0.1206 |
| −0.140 | 6.58×10¹⁶ | 0.2575 | 0.0003 | −0.0011 | 0.2578 | 0.0007 | 0.2612 |
| −0.120 | 1.42×10¹⁷ | 0.5572 | 0.0007 | −0.0024 | 0.5578 | 0.0014 | 0.5651 |
| −0.100 | 3.07×10¹⁷ | 1.2031 | 0.0015 | −0.0052 | 1.2043 | 0.0031 | 1.2200 |
| −0.080 | 6.60×10¹⁷ | 2.5858 | 0.0033 | −0.0111 | 2.5884 | 0.0067 | 2.6220 |
| −0.060 | 1.41×10¹⁸ | 5.5055 | 0.0071 | −0.0237 | 5.5111 | 0.0143 | 5.5825 |
| −0.040 | 2.94×10¹⁸ | 11.5033 | 0.0152 | −0.0497 | 11.5152 | 0.0301 | 11.6637 |
| −0.020 | 5.94×10¹⁸ | 23.2148 | 0.0323 | −0.1014 | 23.2398 | 0.0615 | 23.5359 |
| 0.000 | 1.14×10¹⁹ | 44.2873 | 0.0665 | −0.1971 | 44.3385 | 0.1199 | 44.8919 |
| +0.020 | 2.02×10¹⁹ | 78.2990 | 0.1306 | −0.3592 | 78.3990 | 0.2194 | 79.3506 |
| +0.040 | 3.30×10¹⁹ | 127.2190 | 0.2373 | −0.6080 | 127.4010 | 0.3727 | 128.9140 |
| +0.060 | 4.98×10¹⁹ | 190.9400 | 0.3916 | −0.9578 | 191.2440 | 0.5873 | 193.5190 |
| +0.080 | 7.05×10¹⁹ | 268.0430 | 0.5848 | −1.4133 | 268.5000 | 0.8672 | 271.7980 |
| +0.100 | 9.47×10¹⁹ | 356.6490 | 0.7970 | −1.9621 | 357.2730 | 1.2103 | 361.8850 |

Between those rows, the 1.0×10¹⁷ electrons per cm³ of a net doping of 10¹⁷ have this σ/τ, in the same unit:

```
    0.3917     0.0005    -0.0017
    0.0005     0.3921     0.0010
   -0.0017     0.0010     0.3972
```

Dividing by ne²/mₑ = 0.2818, also in that unit, gives 1/m in 1/mₑ:

```
    1.390     0.002    -0.006
    0.002     1.391     0.004
   -0.006     0.004     1.409
```

Its principal masses are 0.71 along (−0.25, 0.15, 0.96), 0.72 along [1 1 0] and 0.72 along [2 −1 1]. The conductivity mass of grains side by side is their harmonic mean, 0.716 mₑ. The Fermi level lies 0.129 eV from the edge, inside the gap, where one parabolic band of free electrons would hold 1.69×10¹⁷ per cm³. The density-of-states mass is therefore (1.00×10¹⁷/1.69×10¹⁷)^(2/3) = 0.704 mₑ.

With four different tenths of the k-points left out of the fit, though never the two at the edges, the conductivity mass is 0.7159, 0.7158, 0.7160 and 0.7158. Its largest change, 1.0×10⁻⁴ mₑ, is taken as the error from the sampling. BoltzTraP2's four fits and sums, for both carriers, took 28 s on 4 CPUs (AMD EPYC).

Hotter carriers reach further from the edge, where a band is no longer a parabola and other valleys begin:

| Carriers | T (K) | Lightest | Middle | Heaviest | Conductivity mass | Density-of-states mass |
| --- | --- | --- | --- | --- | --- | --- |
| holes | 300 | over 30 | over 30 | over 30 | over 30 | 18.7 |
| holes | 600 | over 30 | over 30 | over 30 | over 30 | 12.9 |
| holes | 900 | over 30 | over 30 | over 30 | over 30 | 11.0 |
| electrons | 300 | 0.708 | 0.718 | 0.721 | 0.716 | 0.704 |
| electrons | 600 | 0.740 | 0.750 | 0.755 | 0.748 | 0.718 |
| electrons | 900 | 0.775 | 0.785 | 0.795 | 0.785 | 0.735 |

### The undoped crystal

A band holds carriers as N = 2(m kT/2πħ²)^(3/2) levels at its edge would, with m the density-of-states mass above. Heat then excites nᵢ = √(N_c N_v) exp(−E_g/2kT) of each kind. The gap is 7.007 + 5.695 = 12.702 eV, with the correction from the dielectric-dependent hybrid of r²SCAN, and is kept at its value for atoms at rest. Hybrids differ in how much exact exchange they mix in, and so in the gap. In the calculation of this polymorph's optics, HSE06 widens it by 8.520 − 6.948 = 1.572 eV. That would multiply nᵢ at 300 K by exp((5.695 − 1.572) eV/2kT), which is about 4.3×10³⁴, and shows how uncertain nᵢ is.

| T (K) | N_c (per cm³) | N_v (per cm³) | E_g/2kT | nᵢ (per cm³) | Fermi level above the valence top (eV) |
| --- | --- | --- | --- | --- | --- |
| 300 | 1.48×10¹⁹ | 2.03×10²¹ | 245.67 | 3.51×10⁻⁸⁷ | 6.415 |
| 600 | 4.32×10¹⁹ | 3.30×10²¹ | 122.84 | 1.70×10⁻³³ | 6.463 |
| 900 | 8.21×10¹⁹ | 4.75×10²¹ | 81.89 | 1.70×10⁻¹⁵ | 6.508 |

### The Hall effect

With one kind of carrier alone, a Hall measurement gives n/r in place of the carriers' density n. With one time between collisions, the factor r is 1 for a single parabolic band, and departs from it where bands are warped or where light and heavy carriers conduct together. The sums were taken on a mesh of 63×63×63. For each carrier, S is the sum of v²(−∂f/∂E) along an axis, in 1/mₑ, and A is that of the slopes times the band's curvature in the plane of two axes, in 1/mₑ². For a field along axis 3, r₃ = A₁₂/(S₁S₂), and likewise for the others. None is given where the carriers would have to move along an axis with a mass over 3, since they would hop. A time that changes with energy would raise r. The fit and these sums took 24 s on 16 CPUs (AMD EPYC).

For electrons, axes 1, 2 and 3 lie along (−0.26, 0.16, 0.95), [1 1 0] and [2 −1 1].

| T (K) | Per cm³ | S₁ | S₂ | S₃ | A₂₃ | A₁₃ | A₁₂ | r₁ | r₂ | r₃ |
| --- | --- | --- | --- | --- | --- | --- | --- | --- | --- | --- |
| 300 | 10¹⁷ | 1.412 | 1.393 | 1.387 | 1.933 | 1.959 | 1.968 | 1.00 | 1.00 | 1.00 |
| 300 | 10¹⁹ | 1.405 | 1.387 | 1.380 | 1.916 | 1.940 | 1.950 | 1.00 | 1.00 | 1.00 |
| 300 | 10²⁰ | 1.356 | 1.338 | 1.328 | 1.778 | 1.803 | 1.815 | 1.00 | 1.00 | 1.00 |
| 600 | 10¹⁷ | 1.351 | 1.334 | 1.325 | 1.773 | 1.796 | 1.807 | 1.00 | 1.00 | 1.00 |
| 600 | 10¹⁹ | 1.347 | 1.329 | 1.320 | 1.760 | 1.783 | 1.795 | 1.00 | 1.00 | 1.00 |
| 600 | 10²⁰ | 1.305 | 1.288 | 1.278 | 1.651 | 1.673 | 1.685 | 1.00 | 1.00 | 1.00 |
| 900 | 10¹⁷ | 1.291 | 1.274 | 1.258 | 1.616 | 1.636 | 1.653 | 1.01 | 1.01 | 1.01 |
| 900 | 10¹⁹ | 1.287 | 1.270 | 1.254 | 1.606 | 1.627 | 1.644 | 1.01 | 1.01 | 1.01 |
| 900 | 10²⁰ | 1.255 | 1.238 | 1.219 | 1.524 | 1.543 | 1.562 | 1.01 | 1.01 | 1.01 |

### Limits

A mass's error bar is its largest change when a tenth of the k-points is left out of the fit. That covers the sampling alone, and not the functional or the model. No Boltzmann mobility is given for holes. The holes' conductivity mass is over 3 electron masses, so they would go only about an atomic spacing between collisions, and band transport doesn't describe them. No Boltzmann mobility is given for electrons. It would need the static permittivity and the elastic constants of this cell from DFT. Whether the crystal can be doped is a question for its defects.

## Thermoelectric transport in K2Ca2Ge3F18 (S49)

The bands are VASP's, in r²SCAN, with a Hubbard U where the polymorph has one.

The values are those of state S49, which stands for the polymorph. The bands, and any rates of scattering, are those of the calculation of the carriers.

### From the bands alone

The Seebeck coefficient S is the mean entropy that a carrier takes with it, over its charge. It depends on how the time between collisions changes with energy, and not on its size, so with few carriers, all of one kind, the bands nearly settle it. Rigid bands are filled to each doping. Two simple models show how much it hangs on the scattering: one time for all carriers, and a rate in proportion to the density of states, as sound waves give. σ/τ is the conductivity for each second of that one time. A mean S is tr(σS)/tr σ, in which each direction counts by its conductivity, so off-diagonal terms can put it outside the three entries shown. The second model's rate can turn the sign of S, which is that model's doing and no prediction. Where heat excites about as many carriers as the doping gives, electrons and holes cancel in S, which then hangs on the gap and on the ratio of their times.

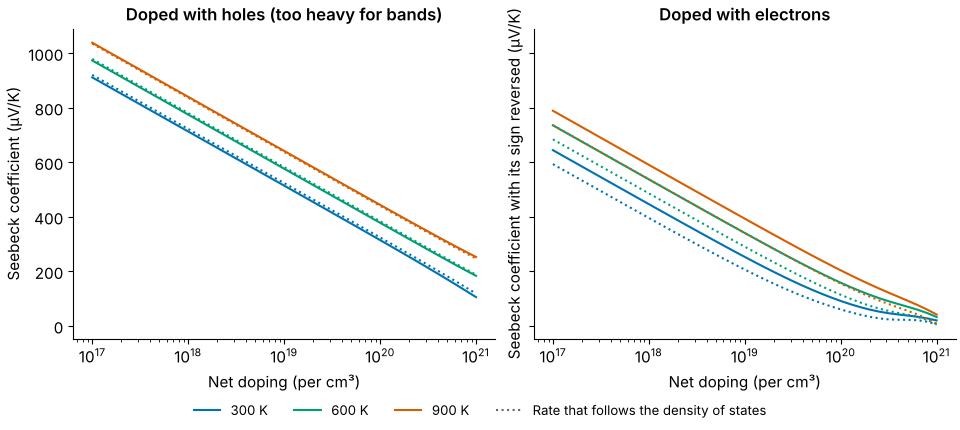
The Seebeck coefficient of K2Ca2Ge3F18 (S49) from its bands alone, for grains side by side. Solid lines give every carrier the same time between collisions, and dotted ones a rate of scattering in proportion to the density of states. Where the carriers are too heavy for bands, the values are only formal.

With holes, which are too heavy for band transport, so that these are formal values, BoltzTraP2's sums give the following, with S in μV/K:

| T (K) | Net doping per cm³ | Fermi level into the band (eV) | S xx | S yy | S zz | Mean S | Mean S in the second model | σ/τ (S/(m s)) |
| --- | --- | --- | --- | --- | --- | --- | --- | --- |
| 300 | 10¹⁷ | −0.256 | +915 | +907 | +951 | +912 | +921 | 2.44×10¹³ |
| 300 | 3×10¹⁷ | −0.228 | +820 | +812 | +856 | +817 | +826 | 7.31×10¹³ |
| 300 | 10¹⁸ | −0.197 | +716 | +709 | +752 | +713 | +723 | 2.44×10¹⁴ |
| 300 | 3×10¹⁸ | −0.168 | +622 | +614 | +658 | +619 | +628 | 7.30×10¹⁴ |
| 300 | 10¹⁹ | −0.137 | +518 | +510 | +554 | +515 | +524 | 2.43×10¹⁵ |
| 300 | 3×10¹⁹ | −0.109 | +423 | +415 | +459 | +420 | +429 | 7.24×10¹⁵ |
| 300 | 10²⁰ | −0.077 | +318 | +310 | +356 | +315 | +325 | 2.36×10¹⁶ |
| 300 | 3×10²⁰ | −0.047 | +220 | +212 | +262 | +218 | +228 | 6.67×10¹⁶ |
| 300 | 10²¹ | −0.010 | +106 | +95 | +162 | +106 | +119 | 1.77×10¹⁷ |
| 600 | 10¹⁷ | −0.538 | +1011 | +978 | +1082 | +974 | +979 | 1.23×10¹³ |
| 600 | 3×10¹⁷ | −0.481 | +916 | +883 | +987 | +879 | +885 | 3.70×10¹³ |
| 600 | 10¹⁸ | −0.419 | +812 | +780 | +884 | +775 | +781 | 1.23×10¹⁴ |
| 600 | 3×10¹⁸ | −0.362 | +717 | +685 | +789 | +681 | +686 | 3.70×10¹⁴ |
| 600 | 10¹⁹ | −0.300 | +614 | +581 | +685 | +577 | +583 | 1.23×10¹⁵ |
| 600 | 3×10¹⁹ | −0.243 | +519 | +486 | +591 | +482 | +488 | 3.68×10¹⁵ |
| 600 | 10²⁰ | −0.180 | +416 | +383 | +488 | +379 | +384 | 1.21×10¹⁶ |
| 600 | 3×10²⁰ | −0.121 | +323 | +288 | +396 | +285 | +290 | 3.51×10¹⁶ |
| 600 | 10²¹ | −0.052 | +225 | +187 | +301 | +184 | +188 | 1.03×10¹⁷ |
| 900 | 10¹⁷ | −0.835 | +1079 | +1040 | +1146 | +1039 | +1035 | 8.89×10¹² |
| 900 | 3×10¹⁷ | −0.750 | +984 | +945 | +1051 | +944 | +941 | 2.67×10¹³ |
| 900 | 10¹⁸ | −0.657 | +880 | +841 | +948 | +841 | +837 | 8.89×10¹³ |
| 900 | 3×10¹⁸ | −0.571 | +786 | +747 | +853 | +746 | +742 | 2.67×10¹⁴ |
| 900 | 10¹⁹ | −0.478 | +682 | +643 | +749 | +642 | +639 | 8.88×10¹⁴ |
| 900 | 3×10¹⁹ | −0.393 | +588 | +548 | +655 | +548 | +544 | 2.66×10¹⁵ |
| 900 | 10²⁰ | −0.299 | +484 | +445 | +551 | +444 | +441 | 8.80×10¹⁵ |
| 900 | 3×10²⁰ | −0.212 | +390 | +351 | +457 | +351 | +347 | 2.59×10¹⁶ |
| 900 | 10²¹ | −0.112 | +290 | +252 | +355 | +253 | +247 | 8.11×10¹⁶ |

With four different tenths of the k-points left out of the fit, the mean S at 300 K and 10¹⁹ holes per cm³ is +514.8, +514.7, +514.7 and +514.7.

With electrons, BoltzTraP2's sums give the following, with S in μV/K:

| T (K) | Net doping per cm³ | Fermi level into the band (eV) | S xx | S yy | S zz | Mean S | Mean S in the second model | σ/τ (S/(m s)) |
| --- | --- | --- | --- | --- | --- | --- | --- | --- |
| 300 | 10¹⁷ | −0.129 | −645 | −645 | −645 | −645 | −594 | 3.94×10¹⁵ |
| 300 | 3×10¹⁷ | −0.101 | −550 | −550 | −550 | −550 | −499 | 1.18×10¹⁶ |
| 300 | 10¹⁸ | −0.069 | −447 | −447 | −447 | −447 | −396 | 3.93×10¹⁶ |
| 300 | 3×10¹⁸ | −0.039 | −353 | −354 | −353 | −353 | −304 | 1.18×10¹⁷ |
| 300 | 10¹⁹ | −0.004 | −253 | −253 | −253 | −253 | −207 | 3.92×10¹⁷ |
| 300 | 3×10¹⁹ | +0.036 | −168 | −169 | −169 | −169 | −128 | 1.17×10¹⁸ |
| 300 | 10²⁰ | +0.104 | −92 | −92 | −92 | −92 | −61 | 3.78×10¹⁸ |
| 300 | 3×10²⁰ | +0.217 | −48 | −48 | −48 | −48 | −25 | 1.04×10¹⁹ |
| 300 | 10²¹ | +0.454 | −18 | −20 | −23 | −20 | −6 | 3.18×10¹⁹ |
| 600 | 10¹⁷ | −0.314 | −736 | −736 | −736 | −736 | −685 | 3.77×10¹⁵ |
| 600 | 3×10¹⁷ | −0.257 | −641 | −641 | −642 | −641 | −590 | 1.13×10¹⁶ |
| 600 | 10¹⁸ | −0.194 | −538 | −538 | −538 | −538 | −486 | 3.77×10¹⁶ |
| 600 | 3×10¹⁸ | −0.137 | −443 | −444 | −444 | −444 | −392 | 1.13×10¹⁷ |
| 600 | 10¹⁹ | −0.072 | −341 | −341 | −341 | −341 | −291 | 3.75×10¹⁷ |
| 600 | 3×10¹⁹ | −0.007 | −250 | −250 | −250 | −250 | −202 | 1.12×10¹⁸ |
| 600 | 10²⁰ | +0.082 | −158 | −159 | −159 | −159 | −115 | 3.64×10¹⁸ |
| 600 | 3×10²⁰ | +0.206 | −93 | −93 | −94 | −93 | −57 | 1.03×10¹⁹ |
| 600 | 10²¹ | +0.446 | −28 | −32 | −38 | −33 | −7 | 2.98×10¹⁹ |
| 900 | 10¹⁷ | −0.520 | −789 | −789 | −791 | −790 | −737 | 3.59×10¹⁵ |
| 900 | 3×10¹⁷ | −0.435 | −694 | −695 | −696 | −695 | −642 | 1.08×10¹⁶ |
| 900 | 10¹⁸ | −0.342 | −590 | −591 | −592 | −591 | −538 | 3.59×10¹⁶ |
| 900 | 3×10¹⁸ | −0.256 | −496 | −497 | −498 | −497 | −444 | 1.08×10¹⁷ |
| 900 | 10¹⁹ | −0.160 | −393 | −394 | −395 | −394 | −341 | 3.58×10¹⁷ |
| 900 | 3×10¹⁹ | −0.069 | −300 | −301 | −302 | −301 | −250 | 1.07×10¹⁸ |
| 900 | 10²⁰ | +0.046 | −203 | −204 | −206 | −204 | −155 | 3.49×10¹⁸ |
| 900 | 3×10²⁰ | +0.186 | −123 | −125 | −128 | −126 | −83 | 9.93×10¹⁸ |
| 900 | 10²¹ | +0.433 | −37 | −41 | −48 | −42 | −9 | 2.71×10¹⁹ |

With four different tenths of the k-points left out of the fit, the mean S at 300 K and 10¹⁹ electrons per cm³ is −253.4, −253.4, −253.5 and −253.5.

### Limits

The error bar on a Seebeck coefficient from the bands alone is its largest change when a tenth of the k-points is left out of the fit. That covers the sampling alone, and not the functional or the model. No power factor is given for holes. The holes' conductivity mass is over 3 electron masses, so they would go only about an atomic spacing between collisions, and band transport doesn't describe them. No power factor is given for electrons. It would need the static permittivity and the elastic constants of this cell from DFT. The holes are so heavy that they may hop, and the Seebeck coefficient of a band then doesn't apply. The bands are taken as rigid, and as they are at 0 K. Whether the crystal can be doped so far, or survives these temperatures, isn't decided here.
